# Simulated properties of Sr4Cu8Si5Se3O24, polymorph S6

The nominal charges in Sr4Cu8Si5Se3O24 are Sr +2, Cu +1, Si +4, Se +4 and O -2. A structure search gave the polymorphs and their orderings their names. “The learned potential” is the interatomic potential of that search. Our DFT code, like VASP, is a plane-wave DFT code. These logs supplement a report on the compound, whose other calculations supply the inputs that aren't derived here.

S9, an ordered state of polymorph S6, as relaxed in r²SCAN+rVV10 with no U, in fractional coordinates:
P1; a 7.323, b 7.862, c 11.730, α 72.6, β 89.1, γ 73.4
Sr 0.569 0.737 0.780
Sr 0.920 0.269 0.388
Sr 0.955 0.694 0.492
Sr 0.012 0.840 0.026
Si 0.079 0.969 0.714
Si 0.283 0.239 0.598
Si 0.398 0.314 0.823
Si 0.031 0.594 0.817
Si 0.471 0.928 0.017
Cu 0.702 0.092 0.575
Cu 0.786 0.263 0.811
Cu 0.548 0.544 0.095
Cu 0.229 0.259 0.090
Cu 0.669 0.711 0.243
Cu 0.310 0.875 0.258
Cu 0.417 0.033 0.411
Cu 0.868 0.399 0.013
Se 0.245 0.463 0.265
Se 0.509 0.607 0.503
Se 0.707 0.123 0.202
O 0.553 0.423 0.827
O 0.476 0.093 0.893
O 0.460 0.203 0.515
O 0.087 0.360 0.524
O 0.337 0.347 0.685
O 0.276 0.029 0.681
O 0.014 0.586 0.272
O 0.234 0.232 0.301
O 0.200 0.396 0.880
O 0.900 0.609 0.706
O 0.235 0.491 0.113
O 0.894 0.634 0.924
O 0.299 0.713 0.414
O 0.679 0.567 0.403
O 0.432 0.763 0.973
O 0.289 0.003 0.092
O 0.553 0.801 0.525
O 0.677 0.866 0.091
O 0.976 0.055 0.815
O 0.161 0.742 0.780
O 0.860 0.154 0.088
O 0.662 0.339 0.226
O 0.959 0.003 0.590
O 0.865 0.997 0.322
Sr has 5 to 7 O at 2.40–2.98 Å (uncounted ones from 2.88); Si has 4 O at 1.58–1.67 Å; Cu has 2 or 3 O at 1.79–2.15 Å; Se has 3 O at 1.70–1.77 Å.
By those neighbours, the Sr polyhedra share corners and edges with one another and form sheets; the Si polyhedra share corners with one another and form chains; the Cu polyhedra share corners with one another and form isolated groups; no two Se share an anion. All the bonds between cations and anions together form a three-dimensional network.

S6, an ordered state, as relaxed in r²SCAN+rVV10 with no U, in fractional coordinates:
P1; a 7.306, b 7.844, c 11.715, α 72.8, β 89.1, γ 73.5
Sr 0.572 0.729 0.785
Sr 0.923 0.261 0.393
Sr 0.958 0.686 0.497
Sr 0.015 0.832 0.031
Si 0.083 0.959 0.719
Si 0.286 0.231 0.603
Si 0.402 0.305 0.829
Si 0.035 0.584 0.823
Si 0.474 0.919 0.022
Cu 0.705 0.084 0.581
Cu 0.791 0.255 0.816
Cu 0.550 0.535 0.100
Cu 0.230 0.250 0.095
Cu 0.672 0.703 0.249
Cu 0.313 0.866 0.263
Cu 0.421 0.024 0.416
Cu 0.870 0.391 0.018
Se 0.249 0.455 0.270
Se 0.511 0.599 0.509
Se 0.709 0.115 0.207
O 0.558 0.414 0.833
O 0.480 0.083 0.898
O 0.463 0.198 0.519
O 0.088 0.351 0.530
O 0.340 0.339 0.691
O 0.280 0.020 0.685
O 0.018 0.578 0.280
O 0.238 0.223 0.306
O 0.204 0.387 0.886
O 0.903 0.597 0.712
O 0.236 0.484 0.118
O 0.897 0.626 0.929
O 0.302 0.705 0.419
O 0.682 0.559 0.409
O 0.434 0.754 0.978
O 0.291 0.995 0.097
O 0.555 0.792 0.531
O 0.680 0.857 0.096
O 0.980 0.045 0.819
O 0.165 0.732 0.784
O 0.861 0.146 0.092
O 0.664 0.331 0.231
O 0.962 0.993 0.595
O 0.868 0.988 0.327
Sr has 6 or 7 O at 2.40–3.00 Å (uncounted ones from 2.96); Si has 4 O at 1.58–1.67 Å; Cu has 2 or 3 O at 1.79–2.15 Å; Se has 3 O at 1.70–1.77 Å.
By those neighbours, the Sr polyhedra share corners, edges and faces with one another and form sheets; the Si polyhedra share corners with one another and form chains; the Cu polyhedra share corners with one another and form isolated groups; no two Se share an anion. All the bonds between cations and anions together form a three-dimensional network.

A calculation below may use another cell or other axes, or relax the structure again.

## Charges and bonding of Sr4Cu8Si5Se3O24 in polymorph S6

It is one ordered structure, in space group P1.

Bader's analysis divides space at the surfaces across which the electron density has no gradient, so that each nucleus has a basin. The basins were found in the density of all electrons, rebuilt from the projector-augmented waves, with the weights of Yu and Trinkle in critic2. The smooth valence density was then added up in them, since a grid can't resolve the cusps at the nuclei.

The cell has 44 atoms, and these vectors in Å, which fix the axes x, y and z and all fractional coordinates: a₁ = (7.3210, -0.1560, -0.0478); a₂ = (2.4049, 7.4824, 0.2041); a₃ = (2.2052, 3.5651, 11.2586). The density is that of r²SCAN+rVV10 in VASP at 600 eV, on a 3×3×2 mesh of k-points, and is tabulated on a grid of 108×120×180 points.

```
       N       E                     dE             d eps       ncg     rms          rms(c)
DAV:   1    -0.473860338631E+03   -0.47386E+03   -0.12936E+01  5120   0.269E+01    0.222E+01
DAV:   2    -0.473361180307E+03    0.49916E+00   -0.93890E+00  4504   0.391E+01    0.138E+01
DAV:   3    -0.473166442003E+03    0.19474E+00   -0.33069E+00  4448   0.192E+01    0.837E+00
DAV:   4    -0.473162031513E+03    0.44105E-02   -0.11912E+00  4784   0.149E+01    0.388E+00
DAV:   5    -0.473087086472E+03    0.74945E-01   -0.47994E-01  4736   0.729E+00    0.693E-01
DAV:   6    -0.473100373954E+03   -0.13287E-01   -0.17250E-01  6448   0.227E+00    0.117E+00
DAV:   7    -0.473102296941E+03   -0.19230E-02   -0.29442E-02  5480   0.788E-01    0.910E-01
DAV:   8    -0.473102456199E+03   -0.15926E-03   -0.48305E-03  6816   0.391E-01    0.626E-01
DAV:   9    -0.473102082627E+03    0.37357E-03   -0.24460E-03  6136   0.534E-01    0.367E-01
DAV:  10    -0.473101920595E+03    0.16203E-03   -0.13841E-03  6040   0.377E-01    0.256E-01
DAV:  11    -0.473101955459E+03   -0.34864E-04   -0.59351E-04  5720   0.957E-02    0.217E-01
DAV:  12    -0.473101915196E+03    0.40262E-04   -0.89329E-05  3600   0.101E-01    0.154E-01
DAV:  13    -0.473101897369E+03    0.17827E-04   -0.11314E-04  4592   0.742E-02    0.687E-02
DAV:  14    -0.473101896808E+03    0.56123E-06   -0.35234E-05  3056   0.523E-02
   1 F= -.47310190E+03 E0= -.47310190E+03  d E =-.409287E-27
```

This is critic2's table, with the atoms in order of atomic number. Volumes are in bohr³, each of 0.14818 Å³. The last column has the valence electrons in each basin, and the columns cp, ncp and mult, which label the sites, aren't used. Nor are Pop and Lap, the sums of the whole density and its Laplacian, which the cusps spoil.

```
* Integrated atomic properties
# Integrable properties 1 to 4
# Id   cp   ncp   Name  Z   mult     Volume            Pop             Lap          electrons
  1    1    1      O    8   --   1.06588674E+02  9.54665181E+00 -9.16270975E-01  7.49293013E+00
  2    2    2      O    8   --   1.14448478E+02  9.65036507E+00  9.45603050E-01  7.66241704E+00
  3    3    3      O    8   --   9.41947294E+01  9.43657782E+00 -8.02279713E-03  7.43622326E+00
  4    4    4      O    8   --   1.11201129E+02  9.58048006E+00 -3.34811519E-01  7.58389391E+00
  5    5    5      O    8   --   1.06213353E+02  9.65854225E+00 -3.91648434E-01  7.65953732E+00
  6    6    6      O    8   --   1.04017978E+02  9.66779446E+00  7.55325846E-01  7.66050839E+00
  7    7    7      O    8   --   1.02849128E+02  9.17865386E+00 -4.34965786E-01  7.17036195E+00
  8    8    8      O    8   --   8.59442701E+01  9.18548906E+00 -5.14321377E-01  7.14267437E+00
  9    9    9      O    8   --   9.98122144E+01  9.62234718E+00 -5.13972802E-01  7.63190836E+00
  10   10   10     O    8   --   1.17368296E+02  9.66130197E+00  2.28795110E+00  7.58955811E+00
  11   11   11     O    8   --   8.93489476E+01  9.10501765E+00  2.28102911E+00  7.12946921E+00
  12   12   12     O    8   --   1.02250432E+02  9.48864856E+00 -9.79380514E-01  7.49540768E+00
  13   13   13     O    8   --   9.91236825E+01  9.09509428E+00 -2.91197667E+00  7.11568740E+00
  14   14   14     O    8   --   9.07083694E+01  9.12098110E+00  1.70855678E-01  7.14566413E+00
  15   15   15     O    8   --   1.02244521E+02  9.49050772E+00  1.36794673E+00  7.49152155E+00
  16   16   16     O    8   --   9.39611320E+01  9.42904563E+00 -5.14841069E-01  7.43505967E+00
  17   17   17     O    8   --   9.63597040E+01  9.12598409E+00  2.87277143E-01  7.13680817E+00
  18   18   18     O    8   --   9.56451630E+01  9.49153785E+00  3.61199366E-01  7.47039311E+00
  19   19   19     O    8   --   1.16429053E+02  9.47980186E+00  1.71489496E+00  7.50198822E+00
  20   20   20     O    8   --   1.10421378E+02  9.63850379E+00  6.79782751E-01  7.65670302E+00
  21   21   21     O    8   --   9.72408938E+01  9.19057345E+00  7.73300822E-01  7.11787781E+00
  22   22   22     O    8   --   9.00040494E+01  9.12998411E+00 -3.51118993E-01  7.14494289E+00
  23   23   23     O    8   --   1.07580161E+02  9.49580213E+00 -9.19580459E-02  7.48475129E+00
  24   24   24     O    8   --   1.09773619E+02  9.18104012E+00 -2.26843969E-01  7.19086523E+00
  25   25   25     Si   14  --   2.02618544E+01  1.04909176E+01 -1.16966103E-01  7.85128021E-01
  26   26   26     Si   14  --   1.96122401E+01  1.04511412E+01 -2.54426859E-01  7.79895773E-01
  27   27   27     Si   14  --   1.96591290E+01  1.06768469E+01  3.54238885E-01  7.67526703E-01
  28   28   28     Si   14  --   2.01840855E+01  1.06009000E+01 -1.97549374E-01  7.98646768E-01
  29   29   29     Si   14  --   2.00516262E+01  1.08990543E+01 -1.66600145E+00  7.93890713E-01
  30   30   30     Cu   29  --   1.24561764E+02  2.78179683E+01 -2.98331366E-01  1.04404920E+01
  31   31   31     Cu   29  --   1.20332624E+02  3.60051205E+01 -4.35911721E-01  1.03645109E+01
  32   32   32     Cu   29  --   9.61176997E+01  2.80966765E+01 -1.21415173E+00  1.03712179E+01
  33   33   33     Cu   29  --   9.42279882E+01  2.75860358E+01 -2.06797044E-01  1.02858242E+01
  34   34   34     Cu   29  --   9.31705965E+01  2.74789322E+01 -8.97295861E-01  1.03599479E+01
  35   35   35     Cu   29  --   1.05138667E+02  2.71210249E+01 -2.55617027E-01  1.04081416E+01
  36   36   36     Cu   29  --   9.83774396E+01  3.00722276E+01  3.01629684E+00  1.03064933E+01
  37   37   37     Cu   29  --   1.01666619E+02  2.73849309E+01 -1.27761217E+00  1.04063545E+01
  38   38   38     Se   34  --   9.75951548E+01  3.05648155E+01  5.51951415E-01  4.11833544E+00
  39   39   39     Se   34  --   1.09212830E+02  3.08803383E+01  8.56071173E-01  4.05196982E+00
  40   40   40     Se   34  --   9.77291286E+01  3.11782576E+01  1.41236626E+00  4.08990292E+00
  41   41   41     Sr   38  --   1.21158577E+02  3.49280030E+01 -3.74961898E-01  8.33246299E+00
  42   42   42     Sr   38  --   1.12349518E+02  3.55549733E+01 -1.12936825E+00  8.36815405E+00
  43   43   43     Sr   38  --   1.19967160E+02  3.49811312E+01 -1.31909131E-01  8.31467321E+00
  44   44   44     Sr   38  --   1.21452297E+02  3.51387960E+01 -1.16905818E+00  8.30927881E+00
------------------------------------------------------------------------------------------------
  Sum                            4.15655635E+03  7.43558817E+02 -2.82462942E-12  3.10000000E+02
```

critic2 took 9.0 s, reading the grids included, with 16 threads (AMD EPYC).

The basins hold 310.000 of the cell's 310 valence electrons, and fill 615.94 of its 615.94 Å³. An atom's charge is the valence count that the calculation gives it, less the electrons N in its basin. Its radius is that of a sphere of the basin's volume.

| Site | Atoms | Fractional position | Valence | N | Charge (e) | Volume (Å³) | Radius (Å) |
| --- | --- | --- | --- | --- | --- | --- | --- |
| Sr1 | 1 | 0.431 0.483 0.780 | 10 | 8.332 | +1.668 | 17.95 | 1.62 |
| Sr2 | 1 | 0.080 0.343 0.388 | 10 | 8.368 | +1.632 | 16.65 | 1.58 |
| Sr3 | 1 | 0.045 0.814 0.492 | 10 | 8.315 | +1.685 | 17.78 | 1.62 |
| Sr4 | 1 | 0.988 0.134 0.026 | 10 | 8.309 | +1.691 | 18.00 | 1.63 |
| Si1 | 1 | 0.921 0.317 0.714 | 4 | 0.785 | +3.215 | 3.00 | 0.89 |
| Si2 | 1 | 0.717 0.163 0.598 | 4 | 0.780 | +3.220 | 2.91 | 0.89 |
| Si3 | 1 | 0.602 0.862 0.823 | 4 | 0.767 | +3.232 | 2.91 | 0.89 |
| Si4 | 1 | 0.969 0.589 0.817 | 4 | 0.799 | +3.201 | 2.99 | 0.89 |
| Si5 | 1 | 0.529 0.055 0.017 | 4 | 0.794 | +3.206 | 2.97 | 0.89 |
| Cu1 | 1 | 0.298 0.333 0.575 | 11 | 10.441 | +0.559 | 18.46 | 1.64 |
| Cu2 | 1 | 0.214 0.925 0.811 | 11 | 10.364 | +0.636 | 17.83 | 1.62 |
| Cu3 | 1 | 0.452 0.362 0.095 | 11 | 10.371 | +0.629 | 14.24 | 1.50 |
| Cu4 | 1 | 0.771 0.651 0.090 | 11 | 10.286 | +0.714 | 13.96 | 1.49 |
| Cu5 | 1 | 0.331 0.046 0.243 | 11 | 10.360 | +0.640 | 13.81 | 1.49 |
| Cu6 | 1 | 0.690 0.867 0.258 | 11 | 10.408 | +0.592 | 15.58 | 1.55 |
| Cu7 | 1 | 0.583 0.556 0.411 | 11 | 10.306 | +0.694 | 14.58 | 1.52 |
| Cu8 | 1 | 0.132 0.588 0.013 | 11 | 10.406 | +0.594 | 15.07 | 1.53 |
| Se1 | 1 | 0.755 0.272 0.265 | 6 | 4.118 | +1.882 | 14.46 | 1.51 |
| Se2 | 1 | 0.491 0.890 0.503 | 6 | 4.052 | +1.948 | 16.18 | 1.57 |
| Se3 | 1 | 0.293 0.675 0.202 | 6 | 4.090 | +1.910 | 14.48 | 1.51 |
| O1 | 1 | 0.447 0.750 0.827 | 6 | 7.493 | -1.493 | 15.79 | 1.56 |
| O2 | 1 | 0.524 0.014 0.893 | 6 | 7.662 | -1.662 | 16.96 | 1.59 |
| O3 | 1 | 0.540 0.282 0.515 | 6 | 7.436 | -1.436 | 13.96 | 1.49 |
| O4 | 1 | 0.913 0.116 0.524 | 6 | 7.584 | -1.584 | 16.48 | 1.58 |
| O5 | 1 | 0.663 0.968 0.685 | 6 | 7.660 | -1.660 | 15.74 | 1.55 |
| O6 | 1 | 0.724 0.290 0.681 | 6 | 7.660 | -1.660 | 15.41 | 1.54 |
| O7 | 1 | 0.986 0.141 0.273 | 6 | 7.170 | -1.170 | 15.24 | 1.54 |
| O8 | 1 | 0.766 0.467 0.301 | 6 | 7.143 | -1.143 | 12.74 | 1.45 |
| O9 | 1 | 0.800 0.724 0.880 | 6 | 7.632 | -1.632 | 14.79 | 1.52 |
| O10 | 1 | 0.100 0.685 0.706 | 6 | 7.590 | -1.590 | 17.39 | 1.61 |
| O11 | 1 | 0.765 0.396 0.113 | 6 | 7.130 | -1.130 | 13.24 | 1.47 |
| O12 | 1 | 0.106 0.442 0.924 | 6 | 7.495 | -1.495 | 15.15 | 1.54 |
| O13 | 1 | 0.701 0.873 0.414 | 6 | 7.116 | -1.116 | 14.69 | 1.52 |
| O14 | 1 | 0.321 0.030 0.403 | 6 | 7.146 | -1.146 | 13.44 | 1.47 |
| O15 | 1 | 0.568 0.263 0.973 | 6 | 7.492 | -1.492 | 15.15 | 1.54 |
| O16 | 1 | 0.711 0.905 0.092 | 6 | 7.435 | -1.435 | 13.92 | 1.49 |
| O17 | 1 | 0.447 0.675 0.525 | 6 | 7.137 | -1.137 | 14.28 | 1.51 |
| O18 | 1 | 0.323 0.043 0.091 | 6 | 7.470 | -1.470 | 14.17 | 1.50 |
| O19 | 1 | 0.024 0.131 0.815 | 6 | 7.502 | -1.502 | 17.25 | 1.60 |
| O20 | 1 | 0.839 0.478 0.780 | 6 | 7.657 | -1.657 | 16.36 | 1.57 |
| O21 | 1 | 0.140 0.759 0.088 | 6 | 7.118 | -1.118 | 14.41 | 1.51 |
| O22 | 1 | 0.338 0.435 0.226 | 6 | 7.145 | -1.145 | 13.34 | 1.47 |
| O23 | 1 | 0.041 0.407 0.590 | 6 | 7.485 | -1.485 | 15.94 | 1.56 |
| O24 | 1 | 0.135 0.681 0.322 | 6 | 7.191 | -1.191 | 16.27 | 1.57 |

For an error bar the charges were found again in r²SCAN with lighter settings: 500 eV, a 2×2×1 mesh, a grid of 90×96×144 points and no rVV10.

```
* Integrated atomic properties
# Integrable properties 1 to 4
# Id   cp   ncp   Name  Z   mult     Volume            Pop             Lap          electrons
  1    1    1      O    8   --   1.06656891E+02  9.62101750E+00 -3.16726889E-01  7.48969742E+00
  2    2    2      O    8   --   1.14067418E+02  9.64387876E+00  9.57319809E-02  7.65681827E+00
  3    3    3      O    8   --   9.42240969E+01  9.46220419E+00 -3.66366674E-01  7.43247644E+00
  4    4    4      O    8   --   1.11040965E+02  9.55660986E+00  1.03398228E+00  7.57969009E+00
  5    5    5      O    8   --   1.05921296E+02  9.62244922E+00 -6.07975975E-01  7.65326537E+00
  6    6    6      O    8   --   1.04002686E+02  9.88682006E+00 -3.32452215E+00  7.65637546E+00
  7    7    7      O    8   --   1.02871181E+02  9.12661960E+00  2.76740436E+00  7.17045422E+00
  8    8    8      O    8   --   8.57875690E+01  9.19372764E+00 -2.42489335E+01  7.14052116E+00
  9    9    9      O    8   --   9.96899141E+01  9.62791309E+00 -2.23220202E-01  7.62649952E+00
  10   10   10     O    8   --   1.17212696E+02  9.57594095E+00  5.60315464E-01  7.58567188E+00
  11   11   11     O    8   --   8.92727783E+01  9.24835189E+00 -2.15215231E+00  7.12756621E+00
  12   12   12     O    8   --   1.02099762E+02  9.45872220E+00 -2.69795813E+00  7.49084269E+00
  13   13   13     O    8   --   9.94380524E+01  9.11318268E+00  1.75937415E+00  7.11448353E+00
  14   14   14     O    8   --   9.07325123E+01  9.35835768E+00 -2.85231210E+00  7.14337151E+00
  15   15   15     O    8   --   1.02080021E+02  9.50578338E+00  2.75422385E+00  7.48687726E+00
  16   16   16     O    8   --   9.38581131E+01  9.57538928E+00 -3.69840264E+00  7.42991213E+00
  17   17   17     O    8   --   9.62297253E+01  9.09667296E+00  1.35352901E-01  7.13451480E+00
  18   18   18     O    8   --   9.55575467E+01  9.62437281E+00 -2.48344615E+00  7.46445691E+00
  19   19   19     O    8   --   1.16254615E+02  9.49606309E+00  2.85915437E+00  7.49745901E+00
  20   20   20     O    8   --   1.10370699E+02  9.62664907E+00 -4.80025630E-03  7.65283076E+00
  21   21   21     O    8   --   9.71673222E+01  9.05876904E+00 -1.08172558E+00  7.11609673E+00
  22   22   22     O    8   --   8.98302752E+01  9.07263690E+00 -2.21001813E-01  7.14138639E+00
  23   23   23     O    8   --   1.07352730E+02  9.55447279E+00  5.82982198E+00  7.47969557E+00
  24   24   24     O    8   --   1.09830345E+02  9.15407420E+00 -4.83936019E+00  7.19031704E+00
  25   25   25     Si   14  --   2.05339241E+01  1.07269633E+01  3.81839487E-02  7.96283417E-01
  26   26   26     Si   14  --   1.99507149E+01  1.04694722E+01  3.18737705E+00  7.92826641E-01
  27   27   27     Si   14  --   2.00105175E+01  1.04928909E+01  1.52610175E+00  7.79631471E-01
  28   28   28     Si   14  --   2.05203114E+01  1.04478098E+01 -3.65894015E-03  8.11248189E-01
  29   29   29     Si   14  --   2.03789509E+01  1.03217866E+01  4.70110431E-02  8.06798844E-01
  30   30   30     Cu   29  --   1.24576308E+02  3.26353973E+01  3.52902249E+00  1.04434339E+01
  31   31   31     Cu   29  --   1.20410625E+02  2.89288003E+01  1.10759830E+00  1.03682147E+01
  32   32   32     Cu   29  --   9.61565758E+01  2.68413824E+01  4.54310181E-02  1.03741274E+01
  33   33   33     Cu   29  --   9.40823400E+01  2.69645786E+01  3.57426588E-01  1.02857261E+01
  34   34   34     Cu   29  --   9.32486457E+01  2.79229853E+01  6.72142798E+00  1.03635759E+01
  35   35   35     Cu   29  --   1.05098432E+02  2.88450782E+01  3.26372696E+00  1.04094374E+01
  36   36   36     Cu   29  --   9.82871846E+01  2.68467907E+01 -8.78301194E-03  1.03085897E+01
  37   37   37     Cu   29  --   1.01952474E+02  2.78849933E+01  3.87689716E+00  1.04094395E+01
  38   38   38     Se   34  --   9.75815750E+01  4.24174766E+01  2.06433110E+01  4.12115251E+00
  39   39   39     Se   34  --   1.08837851E+02  3.04367331E+01 -5.07832059E-01  4.05255353E+00
  40   40   40     Se   34  --   9.79369863E+01  3.19591069E+01 -3.19126039E+00  4.09379956E+00
  41   41   41     Sr   38  --   1.21335187E+02  3.47385134E+01 -5.55331664E-01  8.33226026E+00
  42   42   42     Sr   38  --   1.12663411E+02  4.08195282E+01 -2.34886675E+00  8.36821524E+00
  43   43   43     Sr   38  --   1.19956547E+02  4.28497863E+01 -4.79971599E-01  8.31363183E+00
  44   44   44     Sr   38  --   1.21488581E+02  3.57394236E+01 -5.92426763E+00  8.30778212E+00
------------------------------------------------------------------------------------------------
  Sum                            4.15655635E+03  7.64550176E+02 -3.51985108E-12  3.10000009E+02
```

critic2 took 5.0 s, reading the grids included, with 16 threads (AMD EPYC).

Then they were found with those settings in the hybrid HSE06.

```
       N       E                     dE             d eps       ncg     rms          rms(c)
DAV:   1    -0.352960417918E+03   -0.35296E+03   -0.47993E+00  2196   0.154E+01    0.794E+00
DAV:   2    -0.352963448473E+03   -0.30306E-02   -0.16442E+00  1728   0.114E+01    0.748E+00
DAV:   3    -0.352964674926E+03   -0.12265E-02   -0.33425E-01  2548   0.279E+00    0.792E+00
DAV:   4    -0.352961797353E+03    0.28776E-02   -0.37933E-02  1684   0.107E+00    0.635E+00
DAV:   5    -0.352956731131E+03    0.50662E-02   -0.13192E-02  1908   0.684E-01    0.509E+00
DAV:   6    -0.352954350726E+03    0.23804E-02   -0.33628E-03  1268   0.305E-01    0.389E+00
DAV:   7    -0.352953041576E+03    0.13092E-02   -0.13858E-03   932   0.175E-01    0.298E+00
DAV:   8    -0.352952345413E+03    0.69616E-03   -0.95459E-04   856   0.164E-01    0.227E+00
DAV:   9    -0.352951994097E+03    0.35132E-03   -0.88685E-04   864   0.143E-01    0.173E+00
DAV:  10    -0.352951833430E+03    0.16067E-03   -0.73309E-04   812   0.129E-01    0.132E+00
DAV:  11    -0.352951769278E+03    0.64152E-04   -0.62460E-04   812   0.112E-01    0.101E+00
DAV:  12    -0.352951753369E+03    0.15910E-04   -0.49449E-04   816   0.102E-01    0.778E-01
DAV:  13    -0.352951758618E+03   -0.52494E-05   -0.39638E-04   788   0.858E-02    0.600E-01
DAV:  14    -0.352951771996E+03   -0.13378E-04   -0.30306E-04   780   0.776E-02
   1 F= -.35295177E+03 E0= -.35295177E+03  d E =-.721433E-17
```

```
* Integrated atomic properties
# Integrable properties 1 to 4
# Id   cp   ncp   Name  Z   mult     Volume            Pop             Lap          electrons
  1    1    1      O    8   --   1.07330785E+02  9.62356104E+00 -3.05727518E-01  7.49178417E+00
  2    2    2      O    8   --   1.14357189E+02  9.63752385E+00  9.29136658E-02  7.65007554E+00
  3    3    3      O    8   --   9.48757446E+01  9.46904827E+00 -2.86691499E-01  7.43907094E+00
  4    4    4      O    8   --   1.11295713E+02  9.55780611E+00  1.48838714E+00  7.58079557E+00
  5    5    5      O    8   --   1.06001284E+02  9.61682135E+00 -5.71000631E-01  7.64728447E+00
  6    6    6      O    8   --   1.03945310E+02  9.88025830E+00 -3.28250696E+00  7.64936255E+00
  7    7    7      O    8   --   1.03595006E+02  9.14125277E+00  3.52001346E+00  7.18539895E+00
  8    8    8      O    8   --   8.66483089E+01  9.20843022E+00 -2.36501933E+01  7.15528691E+00
  9    9    9      O    8   --   9.99449816E+01  9.62240959E+00 -2.19380375E-01  7.62056334E+00
  10   10   10     O    8   --   1.17641375E+02  9.57828846E+00  1.09350725E-01  7.58751562E+00
  11   11   11     O    8   --   9.00001953E+01  9.26007457E+00 -2.07369562E+00  7.13938742E+00
  12   12   12     O    8   --   1.02519543E+02  9.46101670E+00 -2.76666918E+00  7.49276262E+00
  13   13   13     O    8   --   1.00259744E+02  9.12907335E+00  2.22200952E+00  7.13065862E+00
  14   14   14     O    8   --   9.13769142E+01  9.37194007E+00 -3.19860371E+00  7.15724904E+00
  15   15   15     O    8   --   1.02309906E+02  9.50734290E+00  2.89727546E+00  7.48798545E+00
  16   16   16     O    8   --   9.43589314E+01  9.57667389E+00 -3.70303753E+00  7.43120980E+00
  17   17   17     O    8   --   9.69765497E+01  9.10947370E+00  1.08075182E+00  7.14740428E+00
  18   18   18     O    8   --   9.60086330E+01  9.62959784E+00 -2.81546226E+00  7.46981340E+00
  19   19   19     O    8   --   1.16954581E+02  9.49765572E+00  2.72264023E+00  7.49830675E+00
  20   20   20     O    8   --   1.10315934E+02  9.62112255E+00 -2.96836888E-02  7.64650205E+00
  21   21   21     O    8   --   9.81080068E+01  9.07233575E+00 -9.69324274E-01  7.12985154E+00
  22   22   22     O    8   --   9.07436234E+01  9.08882173E+00 -2.40731954E-01  7.15772814E+00
  23   23   23     O    8   --   1.07914368E+02  9.55772788E+00  6.05231548E+00  7.48261270E+00
  24   24   24     O    8   --   1.10773115E+02  9.16994377E+00 -4.85776079E+00  7.20675634E+00
  25   25   25     Si   14  --   2.07470413E+01  1.07433399E+01  5.73623225E-02  8.12062727E-01
  26   26   26     Si   14  --   2.01895826E+01  1.04864720E+01  3.13211789E+00  8.09228286E-01
  27   27   27     Si   14  --   2.02473103E+01  1.05096804E+01  1.48601484E+00  7.95758961E-01
  28   28   28     Si   14  --   2.07489456E+01  1.04642516E+01  1.11321477E-03  8.27079172E-01
  29   29   29     Si   14  --   2.06065752E+01  1.03387258E+01  5.98013134E-02  8.23225042E-01
  30   30   30     Cu   29  --   1.22425402E+02  3.26226062E+01  2.57476388E+00  1.04310605E+01
  31   31   31     Cu   29  --   1.18633737E+02  2.89273466E+01  1.23345750E+00  1.03666193E+01
  32   32   32     Cu   29  --   9.50998140E+01  2.68435828E+01  1.35257041E-01  1.03765008E+01
  33   33   33     Cu   29  --   9.31691189E+01  2.69802017E+01  2.17471144E-01  1.03016679E+01
  34   34   34     Cu   29  --   9.23627085E+01  2.79269701E+01  6.74660468E+00  1.03678053E+01
  35   35   35     Cu   29  --   1.03635639E+02  2.88336858E+01  2.49942365E+00  1.03988962E+01
  36   36   36     Cu   29  --   9.71980605E+01  2.68600881E+01 -3.53771370E-02  1.03220194E+01
  37   37   37     Cu   29  --   1.00552907E+02  2.78741807E+01  3.63504391E+00  1.03990263E+01
  38   38   38     Se   34  --   9.65587912E+01  4.23587376E+01  1.98573601E+01  4.06365886E+00
  39   39   39     Se   34  --   1.07613802E+02  3.03828802E+01 -3.29201554E-01  4.00021852E+00
  40   40   40     Se   34  --   9.72552398E+01  3.19068242E+01 -2.94219156E+00  4.04265801E+00
  41   41   41     Sr   38  --   1.21391347E+02  3.47266471E+01 -5.02885829E-01  8.32003891E+00
  42   42   42     Sr   38  --   1.12596775E+02  4.08066098E+01 -2.61539123E+00  8.35604080E+00
  43   43   43     Sr   38  --   1.19866985E+02  4.28398047E+01 -5.35360709E-01  8.30417270E+00
  44   44   44     Sr   38  --   1.21400827E+02  3.57284707E+01 -5.89057161E+00  8.29690478E+00
------------------------------------------------------------------------------------------------
  Sum                            4.15655635E+03  7.64549306E+02  2.48689958E-13  3.10000009E+02
```

The error bar is the root of the sum of the squares of the two changes in each element's mean. It covers the settings and the choice between these two functionals, and not the choice of how to divide space.

| Element | First run (e) | Lighter settings (e) | HSE06 (e) | ± |
| --- | --- | --- | --- | --- |
| Sr | +1.669 | +1.670 | +1.681 | 0.011 |
| Si | +3.215 | +3.203 | +3.187 | 0.020 |
| Cu | +0.632 | +0.630 | +0.630 | 0.002 |
| Se | +1.913 | +1.911 | +1.964 | 0.054 |
| O | -1.398 | -1.394 | -1.399 | 0.006 |

Hirshfeld's rule divides space otherwise. It shares the density at each point among the atoms in proportion to their free, neutral densities, and usually gives smaller charges. Here it was applied to the smooth valence density of the first run.

```
* Integrated atomic properties
# Integrable properties 1 to 4
# Id   cp   ncp   Name  Z   mult     Volume            Pop             Lap          electrons
  1    1    1      O    8   --   5.92389574E+01  8.40325458E+00 -2.41734768E+00  6.33681292E+00
  2    2    2      O    8   --   5.73434815E+01  8.24342158E+00 -3.10243327E+00  6.23648250E+00
  3    3    3      O    8   --   5.59455562E+01  8.32989878E+00 -2.27926319E+00  6.31617047E+00
  4    4    4      O    8   --   6.04504675E+01  8.39580842E+00 -2.68271921E+00  6.38716792E+00
  5    5    5      O    8   --   5.59273769E+01  8.26937020E+00 -3.07075266E+00  6.25046787E+00
  6    6    6      O    8   --   5.48149293E+01  8.26670506E+00 -3.14841938E+00  6.24313353E+00
  7    7    7      O    8   --   6.28655111E+01  8.28899253E+00 -2.29796071E+00  6.26521814E+00
  8    8    8      O    8   --   5.56740069E+01  8.32947942E+00 -2.11810610E+00  6.27097121E+00
  9    9    9      O    8   --   5.42047497E+01  8.24575125E+00 -3.02911432E+00  6.23722825E+00
  10   10   10     O    8   --   6.35111542E+01  8.46709935E+00 -2.65660476E+00  6.38434205E+00
  11   11   11     O    8   --   5.81550353E+01  8.25168704E+00 -2.08526025E+00  6.25964443E+00
  12   12   12     O    8   --   5.73552810E+01  8.32236566E+00 -2.57413042E+00  6.31871060E+00
  13   13   13     O    8   --   6.10048145E+01  8.24131087E+00 -2.08651040E+00  6.24472283E+00
  14   14   14     O    8   --   5.71120434E+01  8.23527757E+00 -2.19976736E+00  6.24361035E+00
  15   15   15     O    8   --   5.79577065E+01  8.33296889E+00 -2.50715536E+00  6.32246000E+00
  16   16   16     O    8   --   5.44119887E+01  8.29673202E+00 -2.38185369E+00  6.29070076E+00
  17   17   17     O    8   --   5.98146791E+01  8.24810703E+00 -2.15980824E+00  6.24271192E+00
  18   18   18     O    8   --   5.59622652E+01  8.36193376E+00 -2.46821774E+00  6.32883474E+00
  19   19   19     O    8   --   6.06412945E+01  8.32051952E+00 -2.41753014E+00  6.32957880E+00
  20   20   20     O    8   --   5.60651269E+01  8.22658201E+00 -3.15033221E+00  6.22862728E+00
  21   21   21     O    8   --   6.12980335E+01  8.34807104E+00 -2.05663671E+00  6.25923496E+00
  22   22   22     O    8   --   5.82536900E+01  8.27908403E+00 -2.07410693E+00  6.27782478E+00
  23   23   23     O    8   --   5.78897234E+01  8.32880879E+00 -2.52687441E+00  6.30603273E+00
  24   24   24     O    8   --   6.57486460E+01  8.29650966E+00 -2.26781989E+00  6.29099635E+00
  25   25   25     Si   14  --   1.15279838E+02  1.32495298E+01  5.57516818E+00  3.58502529E+00
  26   26   26     Si   14  --   1.11063355E+02  1.32567126E+01  5.68528894E+00  3.62692376E+00
  27   27   27     Si   14  --   1.16876424E+02  1.34554862E+01  5.80441272E+00  3.58634767E+00
  28   28   28     Si   14  --   1.08940511E+02  1.33878456E+01  5.57223660E+00  3.62651203E+00
  29   29   29     Si   14  --   1.09321294E+02  1.37179484E+01  5.77467342E+00  3.65150768E+00
  30   30   30     Cu   29  --   1.22860165E+02  2.80854291E+01  1.85505758E-01  1.07180843E+01
  31   31   31     Cu   29  --   1.31546951E+02  3.63555324E+01  3.64846957E-01  1.07227875E+01
  32   32   32     Cu   29  --   1.09670475E+02  2.84872423E+01  6.39052636E-01  1.07676764E+01
  33   33   33     Cu   29  --   1.13082190E+02  2.80454267E+01  9.82587146E-01  1.07509471E+01
  34   34   34     Cu   29  --   1.07151940E+02  2.78633042E+01  6.24284449E-01  1.07519402E+01
  35   35   35     Cu   29  --   1.16438567E+02  2.74741700E+01  6.65329219E-01  1.07666238E+01
  36   36   36     Cu   29  --   1.12745851E+02  3.05092426E+01  8.19957307E-01  1.07499240E+01
  37   37   37     Cu   29  --   1.12638660E+02  2.77236112E+01  5.86506220E-01  1.07514325E+01
  38   38   38     Se   34  --   1.31391178E+02  3.19351446E+01  2.98921950E+00  5.54299377E+00
  39   39   39     Se   34  --   1.42675463E+02  3.22462168E+01  2.90502611E+00  5.47110653E+00
  40   40   40     Se   34  --   1.34769912E+02  3.25813742E+01  3.01971431E+00  5.54611058E+00
  41   41   41     Sr   38  --   2.15969704E+02  3.62025001E+01  4.21372600E+00  9.59123107E+00
  42   42   42     Sr   38  --   2.04356329E+02  3.69050193E+01  4.55414821E+00  9.69972345E+00
  43   43   43     Sr   38  --   2.20122443E+02  3.62999571E+01  4.37762013E+00  9.61990440E+00
  44   44   44     Sr   38  --   2.18008585E+02  3.64473850E+01  4.41942123E+00  9.60151228E+00
------------------------------------------------------------------------------------------------
  Sum                            4.15655635E+03  7.43558817E+02  3.42091688E-10  3.10000000E+02
```

critic2 took 18.7 s, reading the grids included, with 16 threads (AMD EPYC).

| Element | Valence | Mean N | Hirshfeld charge (e) | Bader charge (e) |
| --- | --- | --- | --- | --- |
| Sr | 10 | 9.628 | +0.372 | +1.669 |
| Si | 4 | 3.615 | +0.385 | +3.215 |
| Cu | 11 | 10.747 | +0.253 | +0.632 |
| Se | 6 | 5.520 | +0.480 | +1.913 |
| O | 6 | 6.286 | -0.286 | -1.398 |

The nominal charges are oxidation states that were assumed with the composition, and not calculated, so they need not be this structure's. Against them the mean Bader charges are Sr +1.67 for +2 (83%), Si +3.21 for +4 (80%), Cu +0.63 for +1 (63%), Se +1.91 for +4 (48%) and O -1.40 for -2 (70%).

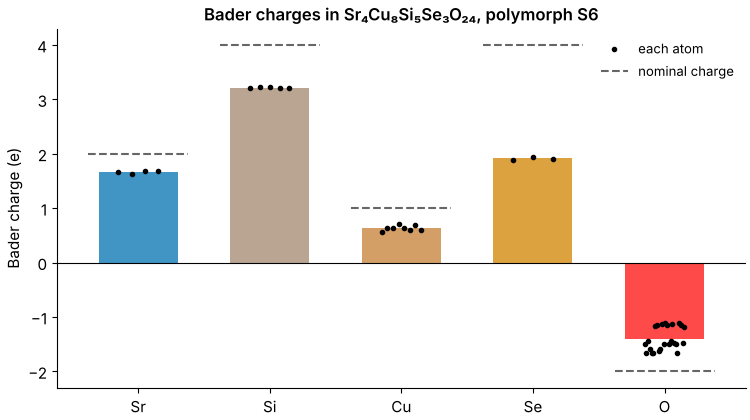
The Bader charge of each atom (dots) and each element's mean (bars), with the assumed nominal charges (dashed).

Neighbours are pairs with no third atom in the sphere that they span, and within 1.2 times either atom's nearest distance, with each distance scaled by the two covalent radii. A contact with under a fifth of the density of the densest one between the same elements is left out, as is one whose line dips twice. Along each pair's straight line the density of all electrons was interpolated, and its least value found. That lies close to the bond critical point of an unbent bond. It is low where closed shells touch, and higher where electrons are shared. Its place divides the distance into two radii.

| Pair | Distance (Å) | In the cell | Least density (e/Å³) | First radius (Å) | Second radius (Å) |
| --- | --- | --- | --- | --- | --- |
| Se3–O24 | 1.700 | 1 | 1.438 | 0.82 | 0.88 |
| Se1–O7 | 1.706 | 1 | 1.419 | 0.82 | 0.89 |
| Se2–O13 | 1.713 | 1 | 1.400 | 0.82 | 0.89 |
| Se2–O14 | 1.729 | 1 | 1.349 | 0.83 | 0.90 |
| Se2–O17 | 1.729 | 1 | 1.364 | 0.83 | 0.90 |
| Se1–O11 | 1.731 | 1 | 1.363 | 0.83 | 0.90 |
| Se3–O21 | 1.734 | 1 | 1.349 | 0.83 | 0.90 |
| Se3–O22 | 1.744 | 1 | 1.319 | 0.84 | 0.91 |
| Se1–O8 | 1.767 | 1 | 1.251 | 0.85 | 0.92 |
| Si2–O4 | 1.578 | 1 | 1.225 | 0.66 | 0.92 |
| Si4–O10 | 1.591 | 1 | 1.192 | 0.67 | 0.92 |
| Si1–O19 | 1.603 | 1 | 1.143 | 0.67 | 0.93 |
| Si3–O1 | 1.609 | 1 | 1.141 | 0.68 | 0.93 |
| Si3–O5 | 1.615 | 1 | 1.074 | 0.68 | 0.94 |
| Si2–O3 | 1.620 | 1 | 1.098 | 0.66 | 0.96 |
| Si3–O2 | 1.620 | 1 | 1.057 | 0.68 | 0.94 |
| Si5–O15 | 1.620 | 1 | 1.114 | 0.66 | 0.96 |
| Si1–O23 | 1.623 | 1 | 1.092 | 0.67 | 0.96 |
| Si5–O18 | 1.623 | 1 | 1.098 | 0.67 | 0.96 |
| Si2–O5 | 1.626 | 1 | 1.035 | 0.68 | 0.94 |
| Si3–O9 | 1.632 | 1 | 1.046 | 0.67 | 0.96 |
| Si4–O12 | 1.636 | 1 | 1.071 | 0.67 | 0.97 |
| Si5–O2 | 1.640 | 1 | 0.995 | 0.67 | 0.97 |
| Si1–O20 | 1.647 | 1 | 1.011 | 0.68 | 0.97 |
| Si1–O6 | 1.650 | 1 | 0.999 | 0.68 | 0.97 |
| Si4–O9 | 1.651 | 1 | 0.989 | 0.68 | 0.97 |
| Si5–O16 | 1.655 | 1 | 1.011 | 0.68 | 0.98 |
| Si2–O6 | 1.664 | 1 | 0.954 | 0.68 | 0.98 |
| Si4–O20 | 1.665 | 1 | 0.952 | 0.68 | 0.98 |
| Cu1–O3 | 1.786 | 1 | 0.917 | 0.88 | 0.91 |
| Cu1–O23 | 1.806 | 1 | 0.871 | 0.88 | 0.92 |
| Cu2–O19 | 1.816 | 1 | 0.833 | 0.89 | 0.93 |
| Cu5–O18 | 1.849 | 1 | 0.786 | 0.91 | 0.94 |
| Cu2–O1 | 1.851 | 1 | 0.775 | 0.91 | 0.94 |
| Cu3–O22 | 1.857 | 1 | 0.758 | 0.91 | 0.95 |
| Cu3–O15 | 1.863 | 1 | 0.759 | 0.91 | 0.95 |
| Cu5–O14 | 1.867 | 1 | 0.731 | 0.91 | 0.95 |
| Cu8–O21 | 1.880 | 1 | 0.714 | 0.92 | 0.96 |
| Cu7–O8 | 1.887 | 1 | 0.703 | 0.92 | 0.96 |
| Cu6–O16 | 1.894 | 1 | 0.700 | 0.93 | 0.97 |
| Cu8–O12 | 1.895 | 1 | 0.700 | 0.93 | 0.97 |
| Cu6–O13 | 1.908 | 1 | 0.668 | 0.93 | 0.97 |
| Cu7–O17 | 1.912 | 1 | 0.670 | 0.94 | 0.98 |
| Cu4–O16 | 1.921 | 1 | 0.651 | 0.94 | 0.98 |
| Cu4–O11 | 1.938 | 1 | 0.630 | 0.95 | 0.99 |
| Cu7–O3 | 2.147 | 1 | 0.389 | 1.05 | 1.09 |
| Cu3–Cu8 | 2.601 | 1 | 0.231 | 1.30 | 1.30 |
| Cu5–Cu6 | 2.602 | 1 | 0.240 | 1.30 | 1.30 |
| Cu4–Cu8 | 2.612 | 1 | 0.217 | 1.31 | 1.31 |
| Cu6–Cu7 | 2.697 | 1 | 0.200 | 1.32 | 1.38 |
| Cu3–Cu5 | 2.761 | 1 | 0.170 | 1.38 | 1.38 |
| Cu2–Cu8 | 3.007 | 1 | 0.105 | 1.50 | 1.50 |
| Sr1–O1 | 2.400 | 1 | 0.295 | 1.25 | 1.15 |
| Sr2–O4 | 2.405 | 1 | 0.302 | 1.25 | 1.15 |
| Sr3–O4 | 2.440 | 1 | 0.276 | 1.27 | 1.17 |
| Sr3–O10 | 2.456 | 1 | 0.266 | 1.28 | 1.18 |
| Sr2–O8 | 2.474 | 1 | 0.259 | 1.29 | 1.19 |
| Sr1–O15 | 2.506 | 1 | 0.239 | 1.30 | 1.20 |
| Sr4–O19 | 2.517 | 1 | 0.232 | 1.31 | 1.21 |
| Sr3–O24 | 2.522 | 1 | 0.215 | 1.31 | 1.21 |
| Sr2–O22 | 2.527 | 1 | 0.226 | 1.31 | 1.21 |
| Sr4–O18 | 2.530 | 1 | 0.220 | 1.32 | 1.21 |
| Sr2–O14 | 2.551 | 1 | 0.203 | 1.33 | 1.22 |
| Sr1–O10 | 2.591 | 1 | 0.205 | 1.35 | 1.24 |
| Sr2–O23 | 2.606 | 1 | 0.189 | 1.36 | 1.25 |
| Sr4–O12 | 2.611 | 1 | 0.187 | 1.36 | 1.25 |
| Sr2–O24 | 2.613 | 1 | 0.190 | 1.36 | 1.25 |
| Sr1–O6 | 2.624 | 1 | 0.176 | 1.36 | 1.26 |
| Sr4–O11 | 2.654 | 1 | 0.171 | 1.38 | 1.27 |
| Sr3–O13 | 2.698 | 1 | 0.145 | 1.40 | 1.30 |
| Sr4–O21 | 2.707 | 1 | 0.147 | 1.41 | 1.30 |
| Sr1–O12 | 2.715 | 1 | 0.155 | 1.38 | 1.33 |
| Sr2–O7 | 2.731 | 1 | 0.146 | 1.42 | 1.31 |
| Sr3–O14 | 2.828 | 1 | 0.115 | 1.44 | 1.39 |
| Sr3–O17 | 2.874 | 1 | 0.104 | 1.47 | 1.41 |
| Sr1–O17 | 2.882 | 1 | 0.101 | 1.47 | 1.41 |
| Sr4–O16 | 2.912 | 1 | 0.096 | 1.49 | 1.43 |
| Sr4–O7 | 2.978 | 1 | 0.086 | 1.52 | 1.46 |
| Sr2–Cu1 | 2.946 | 1 | 0.125 | 1.47 | 1.47 |
| Sr1–Cu1 | 3.457 | 1 | 0.047 | 1.69 | 1.76 |

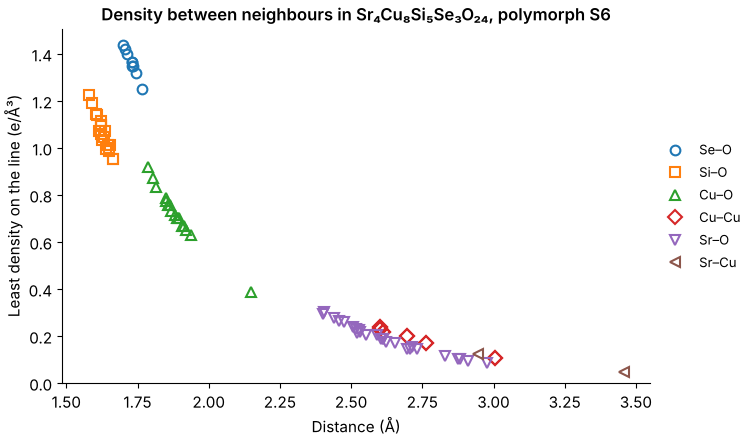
The least electron density on the straight line between each pair of neighbours, against their distance.

This is the density in e/Å³ along the densest contact of each pair of elements, against the share of the way from the first atom to the second.

| Share | Se–O, 1.70 Å | Si–O, 1.58 Å | Cu–O, 1.79 Å | Cu–Cu, 2.60 Å | Sr–O, 2.41 Å | Sr–Cu, 2.95 Å |
| --- | --- | --- | --- | --- | --- | --- |
| 0.15 | 76.4 | 37.9 | 43 | 19.6 | 20.3 | 7.81 |
| 0.20 | 32.9 | 16.2 | 24.7 | 6.78 | 5.67 | 3.34 |
| 0.25 | 12.5 | 6.58 | 11.8 | 2.47 | 3.18 | 1.93 |
| 0.30 | 5.04 | 2.87 | 5.41 | 1.07 | 2.02 | 1.02 |
| 0.35 | 2.52 | 1.59 | 2.58 | 0.56 | 1.21 | 0.506 |
| 0.40 | 1.7 | 1.24 | 1.42 | 0.349 | 0.697 | 0.258 |
| 0.45 | 1.46 | 1.27 | 0.999 | 0.264 | 0.423 | 0.154 |
| 0.50 | 1.45 | 1.46 | 0.92 | 0.24 | 0.312 | 0.125 |
| 0.55 | 1.59 | 1.79 | 1.05 | 0.258 | 0.317 | 0.141 |
| 0.60 | 1.87 | 2.24 | 1.37 | 0.338 | 0.425 | 0.194 |
| 0.65 | 2.32 | 2.87 | 1.89 | 0.543 | 0.665 | 0.31 |
| 0.70 | 3 | 3.73 | 2.69 | 1.05 | 1.13 | 0.588 |
| 0.75 | 3.93 | 4.81 | 3.82 | 2.45 | 1.95 | 1.35 |
| 0.80 | 5.07 | 6.08 | 5.27 | 6.79 | 3.36 | 3.91 |
| 0.85 | 6.85 | 8.53 | 7.2 | 19.7 | 5.45 | 13.1 |

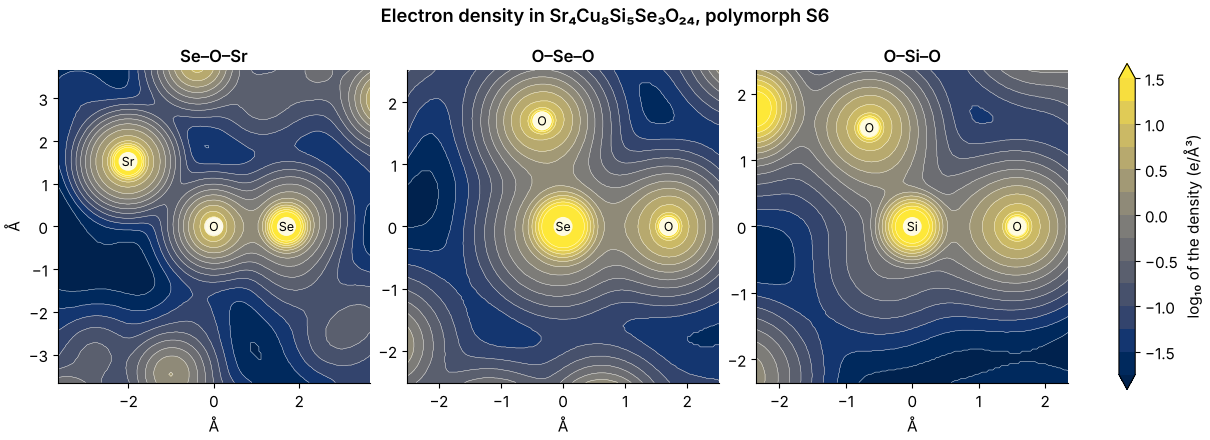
The density of all electrons in planes through Se–O–Sr, O–Se–O and O–Si–O, with contours a quarter of a decade apart. Atoms within 0.35 Å of a plane are labelled.

The electron localisation function, ELF, is near 1 where electrons pair, 0.5 in a uniform gas, and near 0 between closed shells. It was found from the smooth valence orbitals on a grid of 48×48×72 points, so it is only qualitative near a nucleus, and means nothing inside the cores. These are its values along the same lines.

| Share | Se–O | Si–O | Cu–O | Cu–Cu | Sr–O | Sr–Cu |
| --- | --- | --- | --- | --- | --- | --- |
| 0.25 | 0.62 | 0.37 | 0.02 | 0.23 | 0.88 | 0.88 |
| 0.30 | 0.67 | 0.56 | 0.05 | 0.27 | 0.88 | 0.84 |
| 0.35 | 0.71 | 0.69 | 0.09 | 0.25 | 0.82 | 0.65 |
| 0.40 | 0.74 | 0.77 | 0.13 | 0.24 | 0.60 | 0.30 |
| 0.45 | 0.75 | 0.81 | 0.17 | 0.23 | 0.25 | 0.09 |
| 0.50 | 0.76 | 0.84 | 0.29 | 0.21 | 0.10 | 0.06 |
| 0.55 | 0.77 | 0.85 | 0.54 | 0.21 | 0.14 | 0.10 |
| 0.60 | 0.78 | 0.85 | 0.75 | 0.21 | 0.39 | 0.18 |
| 0.65 | 0.78 | 0.83 | 0.83 | 0.23 | 0.70 | 0.20 |
| 0.70 | 0.74 | 0.79 | 0.83 | 0.25 | 0.83 | 0.23 |
| 0.75 | 0.67 | 0.71 | 0.80 | 0.22 | 0.86 | 0.25 |

| Pair | Mean ELF where the density is least |
| --- | --- |
| Se–O | 0.75 |
| Si–O | 0.80 |
| Cu–O | 0.20 |
| Cu–Cu | 0.17 |
| Sr–O | 0.06 |
| Sr–Cu | 0.04 |

Only the outer shell of Si counts in this ELF, which raises it beside that element even where a bond is ionic. A high value there doesn't show covalent bonding.

Its maxima above 0.6 that lie over 0.45 Å from every nucleus mark bonding pairs, lone pairs, or the closed outer shell of an anion or a cation. One this close to a heavy atom can lie inside its core. In a void with almost no density the function is unreliable. Those over 0.5 Å beyond the nearest atom's covalent radius aren't listed. This is the highest beside each site.

| Nearest site | ELF | Fractional position | Distance (Å) | Next nearest | Its distance (Å) |
| --- | --- | --- | --- | --- | --- |
| Se2 | 0.98 | 0.479 0.917 0.569 | 0.88 | O17 | 2.24 |
| Se3 | 0.98 | 0.396 0.708 0.194 | 0.85 | O22 | 2.19 |
| Se1 | 0.98 | 0.667 0.229 0.292 | 0.78 | O11 | 2.20 |
| Sr1 | 0.90 | 0.375 0.521 0.819 | 0.67 | O1 | 2.05 |
| Sr3 | 0.90 | 0.021 0.875 0.431 | 0.74 | O7 | 2.24 |
| Sr2 | 0.90 | 0.000 0.396 0.417 | 0.73 | O23 | 2.19 |
| Sr4 | 0.90 | 0.062 0.083 0.000 | 0.68 | O19 | 2.18 |
| O21 | 0.89 | 0.146 0.833 0.056 | 0.58 | Se3 | 2.02 |
| O13 | 0.89 | 0.750 0.917 0.417 | 0.58 | Se2 | 2.03 |
| O17 | 0.89 | 0.479 0.625 0.569 | 0.58 | Se2 | 1.96 |
| O14 | 0.89 | 0.292 0.104 0.417 | 0.63 | Se2 | 1.98 |
| O11 | 0.88 | 0.812 0.354 0.083 | 0.58 | Se1 | 2.04 |
| O7 | 0.88 | 0.979 0.062 0.306 | 0.61 | Se1 | 1.95 |
| O22 | 0.88 | 0.396 0.396 0.264 | 0.61 | Se3 | 2.00 |
| O24 | 0.88 | 0.146 0.729 0.347 | 0.59 | Se3 | 2.01 |
| O8 | 0.88 | 0.833 0.438 0.333 | 0.62 | Sr2 | 1.88 |
| O16 | 0.88 | 0.792 0.917 0.069 | 0.62 | Si5 | 2.00 |
| O12 | 0.88 | 0.083 0.375 0.958 | 0.59 | Si4 | 2.00 |
| O20 | 0.88 | 0.750 0.500 0.792 | 0.63 | Si1 | 2.01 |
| O6 | 0.88 | 0.646 0.312 0.708 | 0.62 | Si2 | 1.99 |
| O18 | 0.87 | 0.250 0.083 0.069 | 0.59 | Sr4 | 1.97 |
| O15 | 0.87 | 0.646 0.271 0.958 | 0.58 | Si5 | 1.96 |
| O1 | 0.87 | 0.458 0.667 0.847 | 0.60 | Sr1 | 1.96 |
| O3 | 0.87 | 0.542 0.250 0.472 | 0.64 | Si2 | 1.95 |
| O23 | 0.87 | 0.021 0.417 0.542 | 0.59 | Cu1 | 2.01 |
| O10 | 0.87 | 0.083 0.729 0.653 | 0.62 | Sr3 | 1.85 |
| O5 | 0.87 | 0.688 0.917 0.653 | 0.63 | Si2 | 1.87 |
| O9 | 0.87 | 0.833 0.771 0.903 | 0.65 | Si3 | 1.91 |
| O2 | 0.87 | 0.479 0.083 0.861 | 0.58 | Si5 | 1.89 |
| O19 | 0.87 | 0.979 0.104 0.861 | 0.60 | Si1 | 1.95 |
| O4 | 0.86 | 0.958 0.167 0.486 | 0.61 | Sr2 | 1.80 |

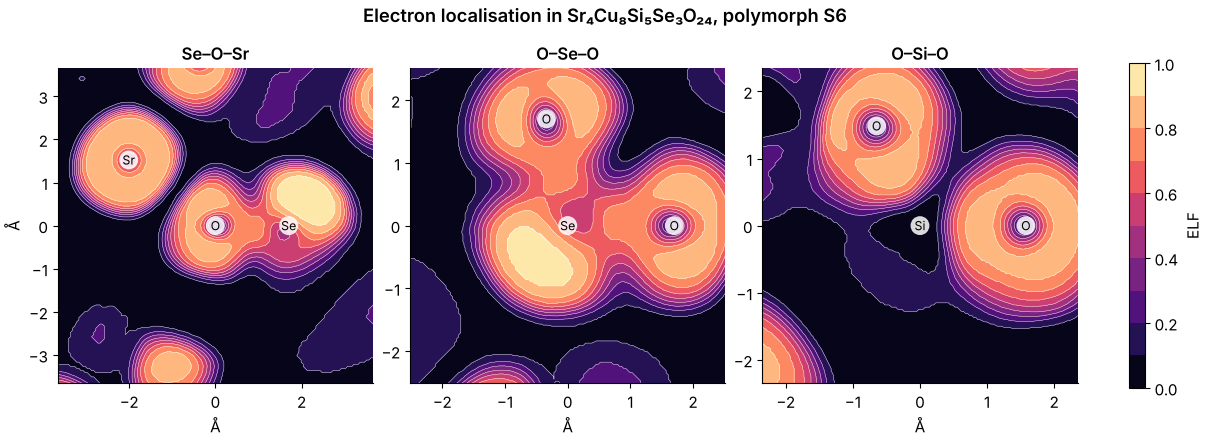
The electron localisation function of the valence electrons in planes through Se–O–Sr, O–Se–O and O–Si–O. Atoms within 0.35 Å of a plane are labelled, and values inside their cores mean nothing. Any specks or ragged edges where the density is low are numerical noise.

VASP averages an electron's electrostatic energy in the smooth density over a small sphere round each nucleus. Between atoms of one element, a lower energy tends to bind the core electrons more tightly. It isn't a core level, which also feels exchange and correlation, and the true shape of the atom's own shells inside its sphere. So calculated core levels can split by more or less. These are VASP's values in eV, with the atoms in order of atomic number.

```
 average (electrostatic) potential at core
       1-120.2958       2-121.0677       3-120.4465       4-119.2877       5-120.9017
       6-121.1479       7-120.5342       8-121.0926       9-121.0432      10-119.2349
      11-120.8051      12-120.1732      13-121.5398      14-121.5548      15-120.0522
      16-120.8830      17-121.3453      18-120.1755      19-120.2304      20-120.9731
      21-120.8735      22-121.0206      23-120.5439      24-120.5961      25 -88.6243
      26 -88.2792      27 -88.7500      28 -88.2961      29 -88.4169      30 -60.2554
      31 -59.4188      32 -59.7173      33 -59.2323      34 -60.0294      35 -60.0738
      36 -59.7714      37 -59.8079      38 -61.6711      39 -62.2140      40 -61.7531
      41 -61.0150      42 -60.5771      43 -60.8812      44 -61.0794
```

| Site | Energy at the core (eV) | Below the element's mean (eV) | Madelung potential of the Bader charges (V) | Of the nominal charges (V) |
| --- | --- | --- | --- | --- |
| Sr1 | -61.015 | +0.13 | -15.11 | -19.05 |
| Sr2 | -60.577 | -0.31 | -16.36 | -21.85 |
| Sr3 | -60.881 | -0.01 | -16.35 | -21.25 |
| Sr4 | -61.079 | +0.19 | -16.30 | -21.54 |
| Si1 | -88.624 | +0.15 | -36.93 | -47.10 |
| Si2 | -88.279 | -0.19 | -37.18 | -46.00 |
| Si3 | -88.750 | +0.28 | -37.43 | -45.99 |
| Si4 | -88.296 | -0.18 | -37.24 | -47.36 |
| Si5 | -88.417 | -0.06 | -36.91 | -47.38 |
| Cu1 | -60.255 | +0.47 | -8.19 | -13.09 |
| Cu2 | -59.419 | -0.37 | -9.21 | -13.38 |
| Cu3 | -59.717 | -0.07 | -9.07 | -13.47 |
| Cu4 | -59.232 | -0.56 | -10.82 | -15.46 |
| Cu5 | -60.029 | +0.24 | -9.12 | -13.95 |
| Cu6 | -60.074 | +0.29 | -7.93 | -12.57 |
| Cu7 | -59.771 | -0.02 | -9.87 | -14.35 |
| Cu8 | -59.808 | +0.02 | -9.47 | -15.20 |
| Se1 | -61.671 | -0.21 | -21.76 | -41.62 |
| Se2 | -62.214 | +0.33 | -21.03 | -39.72 |
| Se3 | -61.753 | -0.13 | -21.95 | -41.51 |
| O1 | -120.296 | -0.36 | +20.07 | +26.73 |
| O2 | -121.068 | +0.41 | +26.43 | +31.93 |
| O3 | -120.447 | -0.21 | +19.09 | +27.17 |
| O4 | -119.288 | -1.37 | +21.09 | +26.14 |
| O5 | -120.902 | +0.24 | +27.55 | +34.82 |
| O6 | -121.148 | +0.49 | +26.14 | +31.32 |
| O7 | -120.534 | -0.12 | +11.18 | +20.71 |
| O8 | -121.093 | +0.43 | +12.41 | +23.35 |
| O9 | -121.043 | +0.38 | +25.14 | +30.64 |
| O10 | -119.235 | -1.42 | +20.97 | +25.72 |
| O11 | -120.805 | +0.15 | +11.53 | +22.25 |
| O12 | -120.173 | -0.49 | +19.03 | +23.90 |
| O13 | -121.540 | +0.88 | +13.18 | +25.47 |
| O14 | -121.555 | +0.90 | +13.20 | +24.43 |
| O15 | -120.052 | -0.61 | +19.05 | +24.06 |
| O16 | -120.883 | +0.22 | +18.91 | +25.13 |
| O17 | -121.345 | +0.69 | +12.85 | +23.80 |
| O18 | -120.175 | -0.48 | +19.59 | +26.01 |
| O19 | -120.230 | -0.43 | +20.33 | +25.79 |
| O20 | -120.973 | +0.31 | +25.37 | +30.10 |
| O21 | -120.874 | +0.21 | +11.00 | +21.62 |
| O22 | -121.021 | +0.36 | +12.82 | +24.87 |
| O23 | -120.544 | -0.12 | +20.00 | +25.68 |
| O24 | -120.596 | -0.06 | +12.14 | +21.65 |

The Madelung potentials are Ewald sums over point charges at the other nuclei. A higher one binds electrons more tightly, but it leaves out the atom's own charge and the shapes of its neighbours, so it need not follow small shifts. Their energy, E = ½ Σ qV, is -17.21 eV per atom with the Bader charges and -33.55 with the nominal ones.

## Thermal expansion and heat capacity of polymorph S6

The phonons here are calculated in the learned interatomic potential that was used for the structure search.

A harmonic crystal doesn't expand. A real one does because its frequencies change with strain, so that straining it can lower the phonons' free energy at the cost of some elastic energy. Two routes are taken. The first expands to first order about the static structure, which gives every direction. The second finds the least of the free energy over several volumes, which also gives the bulk modulus against temperature, but it keeps the static shape of the cell at each volume. Neither includes the change of frequency that the phonons' own amplitudes bring.

### Polymorph S6

The structure (P1, 44 atoms) was taken from DFT and relaxed again in the learned potential, since phonons need a structure at rest in the forces that are used. Its volume went from 13.999 to 14.290 Å³ per atom, a change of 2.1%, and the furthest that an atom moved within the cell was 0.144 Å. The conventional cell is then a = 7.381, b = 7.917 and c = 11.894 Å, with α = 71.3°, β = 88.9° and γ = 73.4°.

The force constants come from moving each of the 44 atoms of the primitive cell by ±0.02 Å along three axes, in a supercell of 2640 atoms whose shortest repeat is 36.0 Å. On a mesh of 8×8×6 wave vectors, which avoids Γ, the frequencies reach 34.21 THz and average 11.61 THz. The lowest is 0.11 THz, so none is imaginary.

The mesh's modes are spread as follows, per atom of the crystal. Each mode is divided among the elements by their shares of its kinetic energy.

| Frequency (THz) | All | O | Si | Cu | Se | Sr |
| --- | --- | --- | --- | --- | --- | --- |
| 0.00 to 1.14 | 0.0424 | 0.0106 | 0.0030 | 0.0143 | 0.0060 | 0.0085 |
| 1.14 to 2.28 | 0.2569 | 0.0594 | 0.0101 | 0.1089 | 0.0344 | 0.0440 |
| 2.28 to 3.42 | 0.3527 | 0.0607 | 0.0085 | 0.1662 | 0.0321 | 0.0852 |
| 3.42 to 4.56 | 0.2846 | 0.0744 | 0.0088 | 0.1050 | 0.0298 | 0.0666 |
| 4.56 to 5.70 | 0.2235 | 0.1074 | 0.0162 | 0.0458 | 0.0173 | 0.0367 |
| 5.70 to 6.84 | 0.1338 | 0.0753 | 0.0133 | 0.0181 | 0.0101 | 0.0169 |
| 6.84 to 7.98 | 0.1385 | 0.0930 | 0.0126 | 0.0119 | 0.0128 | 0.0083 |
| 7.98 to 9.12 | 0.1032 | 0.0741 | 0.0094 | 0.0108 | 0.0071 | 0.0019 |
| 9.12 to 10.26 | 0.1147 | 0.0788 | 0.0130 | 0.0169 | 0.0045 | 0.0014 |
| 10.26 to 11.40 | 0.0804 | 0.0584 | 0.0137 | 0.0039 | 0.0036 | 0.0009 |
| 11.40 to 12.54 | 0.1103 | 0.0843 | 0.0118 | 0.0049 | 0.0086 | 0.0006 |
| 12.54 to 13.68 | 0.0924 | 0.0724 | 0.0141 | 0.0042 | 0.0014 | 0.0003 |
| 13.68 to 14.82 | 0.1156 | 0.0927 | 0.0158 | 0.0050 | 0.0015 | 0.0006 |
| 14.82 to 15.97 | 0.0876 | 0.0722 | 0.0093 | 0.0038 | 0.0021 | 0.0002 |
| 15.97 to 17.11 | 0.1051 | 0.0846 | 0.0085 | 0.0085 | 0.0033 | 0.0001 |
| 17.11 to 18.25 | 0.0765 | 0.0573 | 0.0085 | 0.0096 | 0.0010 | 0.0001 |
| 18.25 to 19.39 | 0.0297 | 0.0189 | 0.0073 | 0.0034 | 0.0000 | 0.0000 |
| 19.39 to 20.53 | 0.0157 | 0.0099 | 0.0046 | 0.0012 | 0.0001 | 0.0000 |
| 20.53 to 21.67 | 0.0722 | 0.0479 | 0.0188 | 0.0011 | 0.0043 | 0.0001 |
| 21.67 to 22.81 | 0.1101 | 0.0819 | 0.0137 | 0.0006 | 0.0138 | 0.0001 |
| 22.81 to 23.95 | 0.0585 | 0.0397 | 0.0133 | 0.0002 | 0.0052 | 0.0000 |
| 23.95 to 25.09 | 0.0547 | 0.0479 | 0.0010 | 0.0003 | 0.0055 | 0.0000 |
| 25.09 to 26.23 | 0.0224 | 0.0161 | 0.0061 | 0.0001 | 0.0000 | 0.0000 |
| 26.23 to 27.37 | 0.0231 | 0.0151 | 0.0079 | 0.0000 | 0.0000 | 0.0000 |
| 27.37 to 28.51 | 0.0518 | 0.0349 | 0.0166 | 0.0003 | 0.0000 | 0.0000 |
| 28.51 to 29.65 | 0.0618 | 0.0403 | 0.0213 | 0.0001 | 0.0000 | 0.0000 |
| 29.65 to 30.79 | 0.0674 | 0.0466 | 0.0206 | 0.0001 | 0.0000 | 0.0000 |
| 30.79 to 31.93 | 0.0510 | 0.0343 | 0.0166 | 0.0001 | 0.0000 | 0.0000 |
| 31.93 to 33.07 | 0.0272 | 0.0183 | 0.0089 | 0.0000 | 0.0000 | 0.0000 |
| 33.07 to 34.21 | 0.0362 | 0.0287 | 0.0075 | 0.0000 | 0.0000 | 0.0000 |

#### Heat capacity and entropy

With x = hν/kT, a mode adds k·x²eˣ/(eˣ − 1)² to the heat capacity, k[x/(eˣ − 1) − ln(1 − e⁻ˣ)] to the entropy, and hν/2 + kT ln(1 − e⁻ˣ) to the free energy. These are averaged over the mesh, and given per atom. The mean square frequency is 218.81 THz², which corresponds to a Debye temperature of (h/k)·√(5⟨ν²⟩/3) = 916 K.

| T (K) | Free energy (meV) | Energy (meV) | Entropy (k) | Cv (k) | Cv (J/(g K)) |
| --- | --- | --- | --- | --- | --- |
| 0 | 72.03 | 72.03 | 0.0000 | 0.0000 | 0.0000 |
| 30 | 71.94 | 72.26 | 0.1227 | 0.2786 | 0.0629 |
| 40 | 71.79 | 72.57 | 0.2255 | 0.4429 | 0.1000 |
| 50 | 71.55 | 73.02 | 0.3410 | 0.5958 | 0.1345 |
| 75 | 70.49 | 74.66 | 0.6452 | 0.9107 | 0.2056 |
| 100 | 68.78 | 76.89 | 0.9418 | 1.1540 | 0.2606 |
| 125 | 66.44 | 79.60 | 1.2214 | 1.3537 | 0.3057 |
| 150 | 63.52 | 82.70 | 1.4837 | 1.5245 | 0.3442 |
| 200 | 56.08 | 89.90 | 1.9624 | 1.8055 | 0.4077 |
| 250 | 46.69 | 98.18 | 2.3900 | 2.0266 | 0.4576 |
| 300 | 35.55 | 107.30 | 2.7756 | 2.2016 | 0.4971 |
| 350 | 22.82 | 117.09 | 3.1257 | 2.3397 | 0.5283 |
| 400 | 8.65 | 127.42 | 3.4456 | 2.4490 | 0.5530 |
| 450 | −6.83 | 138.17 | 3.7392 | 2.5357 | 0.5726 |
| 500 | −23.54 | 149.25 | 4.0101 | 2.6051 | 0.5882 |
| 600 | −60.23 | 172.16 | 4.4947 | 2.7065 | 0.6111 |
| 700 | −100.82 | 195.80 | 4.9173 | 2.7748 | 0.6265 |
| 800 | −144.84 | 219.93 | 5.2912 | 2.8224 | 0.6373 |
| 900 | −191.90 | 244.40 | 5.6257 | 2.8567 | 0.6451 |
| 1000 | −241.70 | 269.14 | 5.9280 | 2.8822 | 0.6508 |

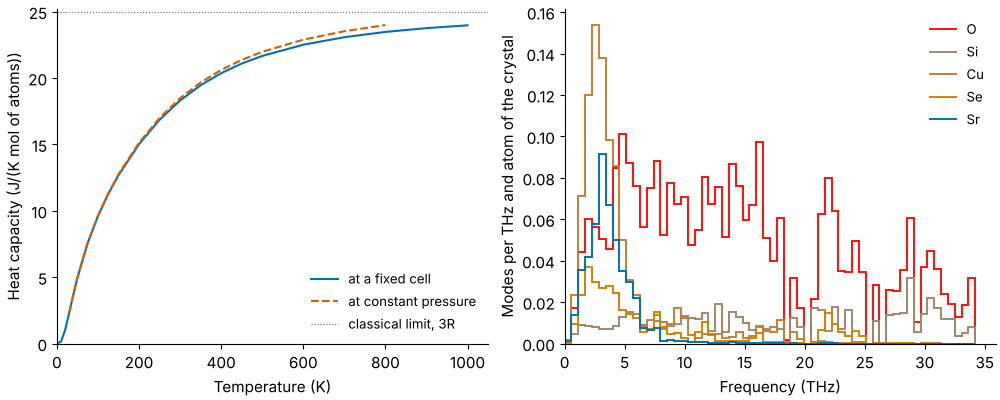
The lattice's heat capacity in S6 (left), and the density of the phonons from which it comes, divided among the elements by their shares of each mode's kinetic energy (right). The curve at constant pressure ends before the strain from warming passes 1.7% in the mean or 3% in one direction.

#### Stiffness

The cell was strained by ±0.6% in each of the six Voigt directions, with shears as engineering strains, and its atoms were relaxed each time. x, y and z are the Cartesian axes in which the conventional cell's unit vectors are a = (−1.000, 0.021, 0.008), b = (−0.306, −0.952, −0.013), c = (−0.019, −0.344, 0.939). Stresses are in GPa, and positive in tension.

| Strain | xx | yy | zz | yz | xz | xy | Energy (meV/atom) | Largest shift (Å) |
| --- | --- | --- | --- | --- | --- | --- | --- | --- |
| +xx | 0.291 | 0.165 | 0.213 | 0.068 | 0.002 | −0.071 | 0.082 | 0.037 |
| −xx | −0.319 | −0.176 | −0.219 | −0.069 | −0.005 | 0.073 | 0.087 | 0.035 |
| +yy | 0.166 | 0.478 | 0.234 | 0.071 | 0.001 | −0.066 | 0.131 | 0.019 |
| −yy | −0.176 | −0.493 | −0.244 | −0.069 | 0.000 | 0.069 | 0.134 | 0.019 |
| +zz | 0.212 | 0.234 | 0.483 | 0.072 | 0.011 | 0.001 | 0.134 | 0.023 |
| −zz | −0.219 | −0.243 | −0.507 | −0.075 | −0.013 | −0.003 | 0.137 | 0.023 |
| +yz | 0.069 | 0.070 | 0.071 | 0.124 | −0.011 | −0.017 | 0.036 | 0.023 |
| −yz | −0.068 | −0.070 | −0.075 | −0.119 | 0.012 | 0.018 | 0.035 | 0.024 |
| +xz | 0.003 | 0.000 | 0.012 | −0.011 | 0.127 | 0.021 | 0.037 | 0.013 |
| −xz | −0.005 | −0.001 | −0.013 | 0.012 | −0.126 | −0.021 | 0.037 | 0.012 |
| +xy | −0.073 | −0.069 | 0.001 | −0.017 | 0.021 | 0.128 | 0.037 | 0.016 |
| −xy | 0.070 | 0.067 | −0.003 | 0.018 | −0.020 | −0.129 | 0.037 | 0.015 |

Each column of the stiffness is the difference between two such stresses over 0.012. So C₁₁ = (0.291 − (−0.319))/0.012 = 50.8 GPa. Making the matrix symmetric and giving it the relaxed structure's symmetry changes no entry by more than 0.1 GPa.

| C (GPa) | xx | yy | zz | yz | xz | xy |
| --- | --- | --- | --- | --- | --- | --- |
| xx | 50.8 | 28.5 | 35.9 | 11.4 | 0.6 | −11.9 |
| yy | 28.5 | 80.9 | 39.8 | 11.7 | 0.1 | −11.3 |
| zz | 35.9 | 39.8 | 82.5 | 12.2 | 2.0 | 0.3 |
| yz | 11.4 | 11.7 | 12.2 | 20.3 | −1.9 | −2.9 |
| xz | 0.6 | 0.1 | 2.0 | −1.9 | 21.1 | 3.4 |
| xy | −11.9 | −11.3 | 0.3 | −2.9 | 3.4 | 21.4 |

Its least eigenvalue is 11.9 GPa, so it resists every strain. Its inverse is the compliance S, and one over the sum of S's upper left nine entries is the static bulk modulus under even pressure, 32.3 GPa.

#### Grüneisen parameters

The force constants were calculated again in each of the twelve strained cells. A mode with eigenvector e and angular frequency ω then has γᵢ = −⟨e|∂D/∂εᵢ|e⟩/(2ω²) = −∂ln ω/∂εᵢ, where D is the dynamical matrix, and its volume parameter is the mean of γ along x, y and z. The optical modes at Γ are these. Modes within 0.005 THz share their mean. No separate long-range electric term is added to the phonons, so the splitting of longitudinal from transverse optical modes is missing at Γ and rough near it.

| Mode | THz | Mostly | γ xx | γ yy | γ zz | γ volume |
| --- | --- | --- | --- | --- | --- | --- |
| 4 | 1.43 | Cu 35% | 2.28 | 0.02 | 3.46 | 1.92 |
| 5 | 1.57 | Cu 39% | 1.38 | 0.17 | 2.74 | 1.43 |
| 6 | 1.58 | Cu 48% | 5.16 | 2.21 | −0.32 | 2.35 |
| 7 | 1.71 | Cu 43% | 3.62 | 3.15 | 0.72 | 2.50 |
| 8 | 1.79 | Cu 47% | 1.71 | 0.49 | 0.12 | 0.78 |
| 9 | 1.82 | Cu 31% | 0.08 | 0.00 | 1.57 | 0.55 |
| 10 | 1.97 | Cu 46% | 0.02 | 0.47 | 1.88 | 0.79 |
| 11 | 2.03 | Cu 56% | 0.14 | 0.75 | 1.60 | 0.83 |
| 12 | 2.15 | Cu 47% | 0.20 | −0.33 | 0.21 | 0.03 |
| 13 | 2.22 | Cu 42% | 0.06 | −0.17 | 0.88 | 0.26 |
| 14 | 2.36 | Cu 53% | 0.88 | 0.63 | 1.38 | 0.96 |
| 15 | 2.44 | Cu 66% | 0.33 | 1.01 | 0.97 | 0.77 |
| 16 | 2.48 | Cu 62% | 0.72 | −0.07 | 0.42 | 0.36 |
| 17 | 2.60 | Cu 35% | 0.89 | −0.12 | 1.35 | 0.71 |
| 18 | 2.68 | Cu 48% | −0.11 | −0.57 | −0.09 | −0.26 |
| 19 | 2.72 | Cu 50% | 0.94 | 0.95 | 0.13 | 0.67 |
| 20 | 2.82 | Cu 44% | 1.32 | 0.68 | 0.79 | 0.93 |
| 21 | 2.84 | Cu 48% | 1.20 | 0.89 | 0.65 | 0.92 |
| 22 | 2.93 | Cu 41% | 0.33 | 1.75 | 1.75 | 1.27 |
| 23 | 3.00 | Sr 38% | 0.98 | 1.76 | 0.64 | 1.12 |
| 24 | 3.03 | Cu 70% | 0.55 | 0.79 | 0.28 | 0.54 |
| 25 | 3.10 | Sr 38% | 1.68 | 0.70 | 1.24 | 1.20 |
| 26 | 3.16 | Cu 46% | 1.07 | 0.29 | 0.18 | 0.52 |
| 27 | 3.21 | Cu 39% | 1.88 | 1.06 | 1.00 | 1.31 |
| 28 | 3.27 | Sr 41% | 1.79 | 1.83 | 0.60 | 1.41 |
| 29 | 3.36 | Cu 30% | 1.94 | 0.39 | 1.77 | 1.37 |
| 30 | 3.46 | Cu 48% | 0.66 | 0.60 | 0.83 | 0.70 |
| 31 | 3.73 | Cu 41% | 0.29 | 0.30 | 0.95 | 0.51 |
| 32 | 3.76 | O 40% | 0.53 | 0.38 | 0.10 | 0.34 |
| 33 | 3.76 | Cu 40% | 1.39 | 0.76 | 1.13 | 1.09 |
| 34 | 3.85 | Cu 37% | 0.70 | 0.39 | 0.52 | 0.54 |
| 35 | 3.91 | Cu 49% | 0.42 | 0.88 | 0.76 | 0.69 |
| 36 | 4.03 | Cu 42% | 0.77 | 1.13 | 1.05 | 0.98 |
| 37 | 4.10 | Cu 48% | 1.02 | 1.48 | 0.69 | 1.06 |
| 38 | 4.20 | Cu 42% | 0.30 | 0.31 | 0.45 | 0.35 |
| 39 | 4.35 | Sr 32% | 0.44 | 0.70 | 0.39 | 0.51 |
| 40 | 4.39 | O 43% | 0.93 | 1.13 | 0.80 | 0.96 |
| 41 | 4.47 | O 38% | 0.80 | 1.03 | 1.23 | 1.02 |
| 42 | 4.58 | O 50% | 0.31 | 1.36 | 0.74 | 0.80 |
| 43 | 4.69 | O 49% | 0.05 | 1.19 | 1.25 | 0.83 |
| 44 | 4.81 | O 42% | 0.84 | 1.11 | 1.10 | 1.02 |
| 45 | 4.90 | O 52% | 0.44 | 1.19 | 1.25 | 0.96 |
| 46 | 5.01 | O 40% | 0.99 | 0.78 | 1.10 | 0.96 |
| 47 | 5.15 | O 48% | 0.35 | 0.35 | 0.61 | 0.44 |
| 48 | 5.18 | O 46% | 0.66 | 0.79 | 1.06 | 0.84 |
| 49 | 5.21 | O 60% | 0.92 | 1.52 | 1.66 | 1.37 |
| 50 | 5.50 | O 43% | 0.69 | 0.37 | 0.83 | 0.63 |
| 51 | 5.64 | O 47% | 0.58 | 0.17 | 0.88 | 0.54 |
| 52 | 5.71 | O 60% | 0.35 | 0.73 | 0.86 | 0.65 |
| 53 | 5.80 | O 47% | 0.71 | 0.88 | 0.53 | 0.71 |
| 54 | 5.99 | O 66% | 0.90 | 1.11 | 1.06 | 1.02 |
| 55 | 6.18 | O 48% | 0.25 | 0.58 | 1.07 | 0.63 |
| 56 | 6.46 | O 69% | 0.17 | 0.44 | 1.02 | 0.54 |
| 57 | 6.52 | O 67% | 0.47 | 0.37 | 0.56 | 0.47 |
| 58 | 6.98 | O 77% | 1.41 | 1.35 | 1.31 | 1.35 |
| 59 | 7.10 | O 64% | −0.05 | 0.27 | 0.62 | 0.28 |
| 60 | 7.38 | O 67% | 0.38 | 0.96 | 0.56 | 0.63 |
| 61 | 7.45 | O 62% | 0.45 | 0.37 | 1.25 | 0.69 |
| 62 | 7.55 | O 72% | 0.60 | 0.90 | 0.41 | 0.64 |
| 63 | 7.85 | O 64% | 0.54 | 0.89 | 1.01 | 0.81 |
| 64 | 8.04 | O 68% | 0.42 | 0.66 | 0.43 | 0.51 |
| 65 | 8.29 | O 67% | 0.52 | 0.17 | 0.88 | 0.52 |
| 66 | 8.73 | O 78% | 0.50 | 0.20 | 0.48 | 0.39 |
| 67 | 8.93 | O 78% | 0.03 | 1.10 | 0.58 | 0.57 |
| 68 | 9.04 | O 65% | 0.15 | 0.84 | 0.51 | 0.50 |
| 69 | 9.29 | O 69% | 0.36 | 0.55 | 0.46 | 0.46 |
| 70 | 9.69 | O 63% | 0.05 | 0.66 | 0.31 | 0.34 |
| 71 | 9.88 | O 70% | −0.26 | 0.48 | 0.43 | 0.22 |
| 72 | 9.93 | O 69% | 0.28 | 0.65 | 0.32 | 0.42 |
| 73 | 10.27 | O 69% | −0.03 | 0.06 | 0.03 | 0.02 |
| 74 | 10.59 | O 79% | 0.04 | 0.64 | 0.62 | 0.43 |
| 75 | 10.70 | O 75% | 0.16 | 0.25 | 0.14 | 0.19 |
| 76 | 11.24 | O 68% | −0.03 | 0.30 | 0.24 | 0.17 |
| 77 | 11.47 | O 69% | 0.08 | 0.30 | 0.19 | 0.19 |
| 78 | 11.69 | O 74% | −0.02 | 0.51 | 0.42 | 0.30 |
| 79 | 11.92 | O 81% | 0.03 | 0.26 | 0.58 | 0.29 |
| 80 | 12.11 | O 79% | 0.08 | 0.26 | 0.54 | 0.29 |
| 81 | 12.26 | O 82% | 0.21 | −0.08 | 0.94 | 0.36 |
| 82 | 12.71 | O 78% | 0.13 | 0.28 | 0.52 | 0.31 |
| 83 | 12.74 | O 73% | −0.06 | 0.22 | 0.21 | 0.12 |
| 84 | 12.87 | O 74% | 0.13 | −0.07 | 0.43 | 0.16 |
| 85 | 13.51 | O 91% | 0.68 | 0.54 | 0.76 | 0.66 |
| 86 | 13.95 | O 79% | 0.27 | 0.59 | 0.32 | 0.39 |
| 87 | 14.09 | O 81% | 0.09 | 0.55 | 0.48 | 0.38 |
| 88 | 14.17 | O 76% | 0.30 | 0.48 | 0.08 | 0.29 |
| 89 | 14.48 | O 76% | 0.16 | 0.40 | 0.19 | 0.25 |
| 90 | 14.54 | O 84% | 0.20 | 0.50 | 0.81 | 0.51 |
| 91 | 14.88 | O 80% | 0.18 | 0.43 | 0.26 | 0.29 |
| 92 | 15.30 | O 86% | −0.06 | 0.23 | 0.39 | 0.19 |
| 93 | 15.53 | O 77% | 0.34 | 0.38 | 0.72 | 0.48 |
| 94 | 15.62 | O 90% | 0.42 | 0.26 | 0.61 | 0.43 |
| 95 | 15.98 | O 79% | 0.41 | 0.54 | 0.45 | 0.46 |
| 96 | 16.30 | O 87% | 0.17 | 0.55 | 0.45 | 0.39 |
| 97 | 16.42 | O 78% | 0.38 | 0.53 | 0.65 | 0.52 |
| 98 | 16.68 | O 81% | −0.16 | −0.39 | 0.45 | −0.04 |
| 99 | 17.05 | O 77% | 0.28 | 0.40 | 0.27 | 0.32 |
| 100 | 17.41 | O 68% | 0.44 | 0.20 | 0.34 | 0.33 |
| 101 | 17.84 | O 75% | 0.30 | 0.21 | 0.69 | 0.40 |
| 102 | 17.96 | O 76% | 0.10 | 0.88 | 0.47 | 0.48 |
| 103 | 19.10 | O 62% | 0.30 | 0.27 | 0.17 | 0.25 |
| 104 | 19.23 | O 65% | 0.15 | 0.45 | 0.17 | 0.25 |
| 105 | 20.93 | O 48% | 0.27 | 0.36 | 0.38 | 0.34 |
| 106 | 21.19 | O 76% | 0.15 | 0.10 | 0.03 | 0.09 |
| 107 | 21.43 | O 75% | 0.21 | 0.28 | 0.15 | 0.21 |
| 108 | 21.69 | O 80% | 0.12 | 0.33 | 0.26 | 0.24 |
| 109 | 21.86 | O 75% | −0.04 | 0.12 | 0.09 | 0.06 |
| 110 | 22.17 | O 77% | 0.13 | 0.13 | 0.07 | 0.11 |
| 111 | 22.33 | O 64% | 0.19 | 0.30 | 0.28 | 0.25 |
| 112 | 22.55 | O 79% | 0.36 | 0.22 | 0.20 | 0.26 |
| 113 | 22.75 | O 80% | 0.25 | 0.27 | 0.18 | 0.23 |
| 114 | 23.53 | Si 58% | 0.26 | 0.45 | 0.39 | 0.37 |
| 115 | 23.89 | O 88% | 0.27 | 0.28 | −0.16 | 0.13 |
| 116 | 24.46 | O 88% | 0.04 | 0.44 | 0.40 | 0.30 |
| 117 | 24.54 | O 86% | 0.30 | 0.21 | 0.26 | 0.26 |
| 118 | 26.07 | O 73% | 0.20 | 0.06 | 0.14 | 0.13 |
| 119 | 27.05 | O 65% | 0.15 | 0.35 | 0.36 | 0.29 |
| 120 | 27.38 | O 65% | 0.18 | 0.15 | 0.29 | 0.21 |
| 121 | 27.98 | O 70% | −0.05 | 0.06 | 0.32 | 0.11 |
| 122 | 28.40 | O 72% | −0.13 | 0.28 | 0.35 | 0.16 |
| 123 | 28.69 | O 60% | 0.36 | 0.57 | 0.37 | 0.43 |
| 124 | 29.08 | O 64% | 0.15 | 0.44 | 0.39 | 0.33 |
| 125 | 29.77 | O 67% | −0.04 | 0.26 | 0.26 | 0.16 |
| 126 | 30.15 | O 80% | −0.15 | 0.21 | 0.35 | 0.13 |
| 127 | 30.69 | O 63% | 0.22 | 0.14 | 0.23 | 0.20 |
| 128 | 30.95 | O 66% | 0.37 | 0.46 | 0.30 | 0.38 |
| 129 | 31.27 | O 71% | −0.05 | −0.09 | −0.02 | −0.05 |
| 130 | 31.81 | O 60% | 0.21 | 0.41 | 0.57 | 0.39 |
| 131 | 33.06 | O 79% | 0.24 | −0.14 | 0.32 | 0.14 |
| 132 | 33.80 | O 81% | 0.33 | −0.11 | −0.05 | 0.06 |

Over the whole mesh, with the branches numbered by frequency at each wave vector:

| Branch | Range (THz) | Mean γ | Its standard deviation | Heat capacity at 300 K (k) | Mostly |
| --- | --- | --- | --- | --- | --- |
| 1 | 0.11 to 1.15 | 2.67 | 1.40 | 0.998 | Cu 34% |
| 2 | 0.21 to 1.30 | 1.82 | 0.91 | 0.998 | Cu 35% |
| 3 | 0.41 to 1.40 | 2.11 | 0.85 | 0.997 | Cu 37% |
| 4 | 1.11 to 1.51 | 2.19 | 0.76 | 0.996 | Cu 37% |
| 5 | 1.39 to 1.62 | 1.68 | 0.72 | 0.995 | Cu 39% |
| 6 | 1.48 to 1.70 | 1.60 | 0.56 | 0.994 | Cu 41% |
| 7 | 1.64 to 1.85 | 1.46 | 0.52 | 0.994 | Cu 42% |
| 8 | 1.73 to 1.92 | 0.99 | 0.38 | 0.993 | Cu 43% |
| 9 | 1.83 to 2.01 | 0.71 | 0.39 | 0.992 | Cu 44% |
| 10 | 1.93 to 2.09 | 0.81 | 0.39 | 0.991 | Cu 44% |
| 11 | 1.98 to 2.17 | 0.74 | 0.34 | 0.991 | Cu 45% |
| 12 | 2.08 to 2.23 | 0.64 | 0.29 | 0.990 | Cu 45% |
| 13 | 2.17 to 2.30 | 0.66 | 0.33 | 0.989 | Cu 49% |
| 14 | 2.24 to 2.40 | 0.68 | 0.26 | 0.989 | Cu 50% |
| 15 | 2.29 to 2.47 | 0.69 | 0.23 | 0.988 | Cu 53% |
| 16 | 2.35 to 2.52 | 0.72 | 0.23 | 0.987 | Cu 54% |
| 17 | 2.45 to 2.61 | 0.68 | 0.21 | 0.987 | Cu 53% |
| 18 | 2.52 to 2.69 | 0.67 | 0.23 | 0.986 | Cu 49% |
| 19 | 2.58 to 2.78 | 0.66 | 0.20 | 0.985 | Cu 49% |
| 20 | 2.65 to 2.83 | 0.75 | 0.26 | 0.984 | Cu 48% |
| 21 | 2.75 to 2.90 | 0.86 | 0.28 | 0.983 | Cu 45% |
| 22 | 2.84 to 2.97 | 0.89 | 0.20 | 0.982 | Cu 43% |
| 23 | 2.88 to 3.03 | 0.84 | 0.26 | 0.981 | Cu 46% |
| 24 | 2.97 to 3.08 | 0.81 | 0.24 | 0.981 | Cu 49% |
| 25 | 3.05 to 3.16 | 0.75 | 0.23 | 0.980 | Cu 52% |
| 26 | 3.12 to 3.24 | 0.77 | 0.27 | 0.979 | Cu 46% |
| 27 | 3.18 to 3.32 | 0.88 | 0.28 | 0.978 | Cu 41% |
| 28 | 3.25 to 3.40 | 0.99 | 0.27 | 0.977 | Cu 37% |
| 29 | 3.34 to 3.47 | 1.05 | 0.26 | 0.976 | Cu 36% |
| 30 | 3.41 to 3.59 | 0.77 | 0.26 | 0.974 | Cu 39% |
| 31 | 3.52 to 3.71 | 0.80 | 0.19 | 0.973 | Cu 38% |
| 32 | 3.59 to 3.78 | 0.73 | 0.18 | 0.971 | Cu 36% |
| 33 | 3.72 to 3.85 | 0.76 | 0.19 | 0.970 | Cu 39% |
| 34 | 3.81 to 3.95 | 0.67 | 0.16 | 0.969 | Cu 43% |
| 35 | 3.93 to 4.02 | 0.69 | 0.17 | 0.967 | Cu 47% |
| 36 | 3.97 to 4.09 | 0.78 | 0.22 | 0.966 | Cu 39% |
| 37 | 4.03 to 4.14 | 0.87 | 0.27 | 0.965 | Cu 41% |
| 38 | 4.12 to 4.25 | 0.91 | 0.27 | 0.964 | Cu 37% |
| 39 | 4.17 to 4.36 | 0.72 | 0.22 | 0.962 | O 36% |
| 40 | 4.29 to 4.46 | 0.75 | 0.19 | 0.960 | O 41% |
| 41 | 4.37 to 4.54 | 0.72 | 0.16 | 0.958 | O 46% |
| 42 | 4.51 to 4.67 | 0.68 | 0.12 | 0.956 | O 50% |
| 43 | 4.65 to 4.78 | 0.80 | 0.11 | 0.954 | O 45% |
| 44 | 4.75 to 4.90 | 0.90 | 0.16 | 0.952 | O 45% |
| 45 | 4.86 to 4.99 | 0.92 | 0.16 | 0.950 | O 48% |
| 46 | 4.96 to 5.09 | 1.00 | 0.16 | 0.948 | O 49% |
| 47 | 5.04 to 5.22 | 1.01 | 0.14 | 0.946 | O 48% |
| 48 | 5.15 to 5.34 | 0.93 | 0.14 | 0.944 | O 49% |
| 49 | 5.25 to 5.50 | 0.79 | 0.14 | 0.941 | O 47% |
| 50 | 5.38 to 5.57 | 0.71 | 0.14 | 0.938 | O 50% |
| 51 | 5.56 to 5.70 | 0.69 | 0.09 | 0.935 | O 50% |
| 52 | 5.69 to 5.86 | 0.68 | 0.09 | 0.932 | O 55% |
| 53 | 5.79 to 5.97 | 0.74 | 0.09 | 0.929 | O 49% |
| 54 | 5.87 to 6.17 | 0.71 | 0.13 | 0.926 | O 52% |
| 55 | 6.07 to 6.46 | 0.73 | 0.10 | 0.921 | O 48% |
| 56 | 6.41 to 6.61 | 0.56 | 0.12 | 0.915 | O 67% |
| 57 | 6.53 to 6.88 | 0.51 | 0.12 | 0.910 | O 68% |
| 58 | 6.84 to 7.10 | 0.61 | 0.16 | 0.903 | O 72% |
| 59 | 7.07 to 7.30 | 1.07 | 0.19 | 0.896 | O 72% |
| 60 | 7.27 to 7.51 | 0.62 | 0.09 | 0.891 | O 64% |
| 61 | 7.42 to 7.61 | 0.66 | 0.08 | 0.887 | O 64% |
| 62 | 7.57 to 7.83 | 0.58 | 0.11 | 0.883 | O 68% |
| 63 | 7.77 to 8.01 | 0.63 | 0.08 | 0.877 | O 64% |
| 64 | 7.91 to 8.27 | 0.44 | 0.14 | 0.871 | O 65% |
| 65 | 8.20 to 8.44 | 0.46 | 0.10 | 0.864 | O 67% |
| 66 | 8.61 to 8.78 | 0.51 | 0.09 | 0.853 | O 76% |
| 67 | 8.78 to 9.04 | 0.57 | 0.10 | 0.845 | O 78% |
| 68 | 8.95 to 9.28 | 0.51 | 0.08 | 0.840 | O 69% |
| 69 | 9.09 to 9.33 | 0.47 | 0.08 | 0.836 | O 68% |
| 70 | 9.30 to 9.72 | 0.33 | 0.05 | 0.829 | O 67% |
| 71 | 9.63 to 9.90 | 0.37 | 0.07 | 0.819 | O 70% |
| 72 | 9.84 to 10.15 | 0.40 | 0.10 | 0.812 | O 71% |
| 73 | 10.14 to 10.47 | 0.26 | 0.10 | 0.803 | O 70% |
| 74 | 10.46 to 10.72 | 0.36 | 0.07 | 0.792 | O 74% |
| 75 | 10.73 to 11.05 | 0.16 | 0.07 | 0.781 | O 72% |
| 76 | 11.17 to 11.39 | 0.19 | 0.03 | 0.767 | O 73% |
| 77 | 11.33 to 11.64 | 0.20 | 0.05 | 0.761 | O 70% |
| 78 | 11.56 to 11.82 | 0.26 | 0.05 | 0.753 | O 74% |
| 79 | 11.76 to 12.01 | 0.27 | 0.03 | 0.746 | O 74% |
| 80 | 12.04 to 12.18 | 0.37 | 0.03 | 0.738 | O 82% |
| 81 | 12.21 to 12.38 | 0.34 | 0.02 | 0.731 | O 81% |
| 82 | 12.68 to 12.87 | 0.20 | 0.08 | 0.715 | O 75% |
| 83 | 12.73 to 13.00 | 0.15 | 0.04 | 0.709 | O 74% |
| 84 | 12.88 to 13.33 | 0.14 | 0.07 | 0.702 | O 73% |
| 85 | 13.51 to 13.60 | 0.66 | 0.02 | 0.685 | O 90% |
| 86 | 13.66 to 13.98 | 0.34 | 0.03 | 0.677 | O 85% |
| 87 | 13.92 to 14.17 | 0.43 | 0.04 | 0.668 | O 79% |
| 88 | 14.14 to 14.35 | 0.30 | 0.04 | 0.661 | O 79% |
| 89 | 14.37 to 14.57 | 0.36 | 0.05 | 0.652 | O 78% |
| 90 | 14.55 to 14.75 | 0.44 | 0.04 | 0.645 | O 81% |
| 91 | 14.76 to 14.94 | 0.41 | 0.06 | 0.637 | O 79% |
| 92 | 15.31 to 15.41 | 0.20 | 0.04 | 0.619 | O 83% |
| 93 | 15.39 to 15.58 | 0.35 | 0.05 | 0.614 | O 84% |
| 94 | 15.60 to 15.84 | 0.39 | 0.03 | 0.606 | O 83% |
| 95 | 15.96 to 16.10 | 0.44 | 0.03 | 0.594 | O 82% |
| 96 | 16.09 to 16.31 | 0.42 | 0.03 | 0.588 | O 83% |
| 97 | 16.30 to 16.51 | 0.40 | 0.04 | 0.581 | O 80% |
| 98 | 16.69 to 16.92 | 0.08 | 0.08 | 0.566 | O 80% |
| 99 | 16.93 to 17.20 | 0.31 | 0.09 | 0.556 | O 76% |
| 100 | 17.17 to 17.53 | 0.38 | 0.05 | 0.547 | O 73% |
| 101 | 17.85 to 18.01 | 0.43 | 0.03 | 0.525 | O 76% |
| 102 | 17.97 to 18.23 | 0.46 | 0.05 | 0.520 | O 76% |
| 103 | 18.75 to 19.14 | 0.23 | 0.01 | 0.488 | O 64% |
| 104 | 19.23 to 19.58 | 0.25 | 0.02 | 0.473 | O 63% |
| 105 | 20.75 to 21.08 | 0.33 | 0.02 | 0.423 | O 54% |
| 106 | 21.10 to 21.38 | 0.17 | 0.07 | 0.413 | O 72% |
| 107 | 21.36 to 21.58 | 0.18 | 0.04 | 0.406 | O 71% |
| 108 | 21.64 to 21.79 | 0.15 | 0.03 | 0.399 | O 81% |
| 109 | 21.85 to 22.07 | 0.09 | 0.07 | 0.392 | O 78% |
| 110 | 22.06 to 22.36 | 0.11 | 0.08 | 0.384 | O 76% |
| 111 | 22.30 to 22.60 | 0.31 | 0.04 | 0.377 | O 69% |
| 112 | 22.50 to 22.78 | 0.28 | 0.05 | 0.370 | O 69% |
| 113 | 22.78 to 23.14 | 0.24 | 0.03 | 0.360 | O 77% |
| 114 | 23.26 to 23.74 | 0.33 | 0.03 | 0.346 | Si 49% |
| 115 | 23.88 to 23.98 | 0.13 | 0.01 | 0.333 | O 87% |
| 116 | 24.43 to 24.51 | 0.29 | 0.01 | 0.318 | O 88% |
| 117 | 24.52 to 24.63 | 0.26 | 0.01 | 0.316 | O 88% |
| 118 | 26.03 to 26.26 | 0.14 | 0.01 | 0.277 | O 72% |
| 119 | 26.96 to 27.09 | 0.27 | 0.01 | 0.255 | O 65% |
| 120 | 27.39 to 27.69 | 0.20 | 0.01 | 0.242 | O 64% |
| 121 | 28.01 to 28.41 | 0.14 | 0.03 | 0.228 | O 69% |
| 122 | 28.42 to 28.64 | 0.25 | 0.07 | 0.221 | O 69% |
| 123 | 28.69 to 29.01 | 0.30 | 0.07 | 0.216 | O 65% |
| 124 | 28.95 to 29.25 | 0.30 | 0.05 | 0.211 | O 64% |
| 125 | 29.75 to 29.95 | 0.18 | 0.04 | 0.195 | O 70% |
| 126 | 30.15 to 30.41 | 0.15 | 0.02 | 0.188 | O 75% |
| 127 | 30.56 to 30.82 | 0.23 | 0.02 | 0.181 | O 62% |
| 128 | 30.94 to 31.18 | 0.32 | 0.03 | 0.175 | O 67% |
| 129 | 31.26 to 31.61 | 0.04 | 0.05 | 0.168 | O 69% |
| 130 | 31.82 to 32.51 | 0.33 | 0.04 | 0.157 | O 61% |
| 131 | 33.01 to 33.52 | 0.14 | 0.01 | 0.142 | O 78% |
| 132 | 33.81 to 34.21 | 0.07 | 0.00 | 0.131 | O 80% |

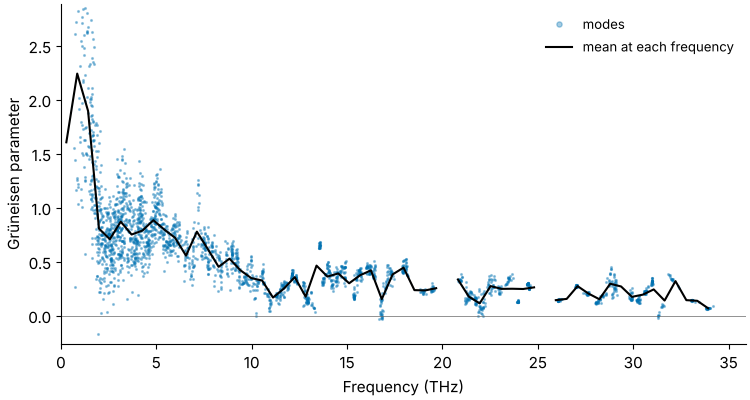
The volume Grüneisen parameters of 2,500 modes of S6 picked at random from the mesh, of which 15 lie outside the plot. A positive one softens as the crystal swells. Modes with a negative one hold 0.4% of the heat capacity at 300 K.

#### Expansion to first order

Warming at a fixed cell builds up a thermal pressure, positive in compression, whose slope with temperature is Σ c·γᵢ/V over the modes, where c is a mode's heat capacity. Letting the cell yield turns that into α = S·Σ c·γ/V. At 300 K, Cv = 2.2016 k per atom and V = 14.290 Å³ per atom, so Cv/V = 2.1270 MPa/K.

| Direction | γ, weighted by heat capacity | Thermal pressure's slope (MPa/K) | α (10⁻⁶/K) |
| --- | --- | --- | --- |
| xx | 0.674 | 1.433 | 29.13 |
| yy | 0.646 | 1.374 | 10.79 |
| zz | 0.733 | 1.560 | 5.19 |
| yz | −0.041 | −0.086 | −27.84 |
| xz | 0.016 | 0.034 | −5.35 |
| xy | −0.004 | −0.009 | 18.52 |

The first three add up to a volume coefficient of 45.1×10⁻⁶/K, and the shears are engineering strains. The tensor's principal values are −6.6, 16.3, 35.4×10⁻⁶/K. Zero-point motion alone swells the static cell by 0.52% in volume. The heat capacity at constant pressure adds T·V·α·C·α, which is 0.0207 k per atom at 300 K.

| T (K) | γ = αBV/Cv | α along a (10⁻⁶/K) | along b | along c | α volume | Volume over the static one (%) | Cp (J/(K mol of atoms)) |
| --- | --- | --- | --- | --- | --- | --- | --- |
| 30 | 1.777 | 13.48 | 7.34 | 2.91 | 14.83 | 0.540 | 2.318 |
| 40 | 1.527 | 17.81 | 9.38 | 4.64 | 20.25 | 0.558 | 3.688 |
| 50 | 1.377 | 20.92 | 10.90 | 6.17 | 24.56 | 0.581 | 4.963 |
| 75 | 1.167 | 25.34 | 13.39 | 9.05 | 31.82 | 0.652 | 7.595 |
| 100 | 1.043 | 27.31 | 14.83 | 10.87 | 36.06 | 0.737 | 9.633 |
| 125 | 0.955 | 28.22 | 15.73 | 12.08 | 38.73 | 0.831 | 11.310 |
| 150 | 0.888 | 28.64 | 16.31 | 12.93 | 40.54 | 0.930 | 12.746 |
| 200 | 0.792 | 28.87 | 16.98 | 14.01 | 42.82 | 1.139 | 15.116 |
| 250 | 0.728 | 28.85 | 17.33 | 14.65 | 44.19 | 1.357 | 16.988 |
| 300 | 0.684 | 28.77 | 17.54 | 15.06 | 45.11 | 1.580 | 18.477 |
| 350 | 0.653 | 28.69 | 17.67 | 15.35 | 45.76 | 1.807 | 19.660 |
| 400 | 0.630 | 28.62 | 17.76 | 15.56 | 46.24 | 2.038 | 20.604 |
| 450 | 0.614 | 28.56 | 17.82 | 15.72 | 46.61 | 2.270 | 21.360 |
| 500 | 0.601 | 28.51 | 17.86 | 15.84 | 46.89 | 2.503 | 21.971 |
| 600 | 0.583 | 28.44 | 17.92 | 16.01 | 47.29 | 2.974 | 22.883 |
| 700 | 0.572 | 28.40 | 17.96 | 16.12 | 47.55 | 3.449 | 23.519 |
| 800 | 0.565 | 28.37 | 17.98 | 16.20 | 47.73 | 3.925 | 23.984 |

Under 30 K the mesh is too coarse for the few modes that count. By 900 K the strain from warming has passed 1.7% in the mean or 3% in one direction, and a theory of first order gives no value.

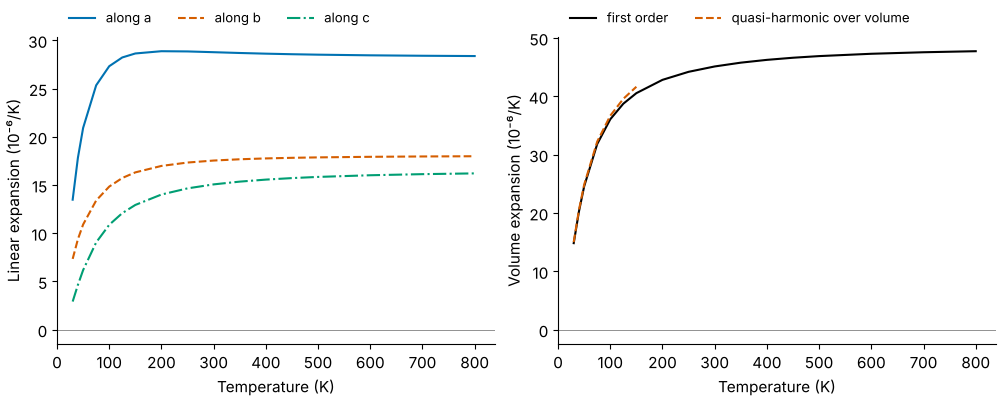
The coefficients of thermal expansion of S6, along the conventional cell's axes to first order (left) and of its volume (right). The first-order curves end before the strain from warming passes 1.7% in the mean or 3% in one direction. The quasi-harmonic curve ends where its least free energy leaves the volumes in the fit, or at 1,000 K.

#### The quasi-harmonic approximation over volume

At each of these volumes the cell's shape and the atoms were relaxed in the static potential, and the phonons were calculated again. Energies are in meV per atom, the static one being measured from the static minimum.

| Change (%) | Volume (Å³/atom) | Static energy | Static pressure (GPa) | Lowest mode (THz) | Mean (THz) | Phonons' free energy at 0 K | 300 K | 600 K | 900 K | In the fit |
| --- | --- | --- | --- | --- | --- | --- | --- | --- | --- | --- |
| −3.5 | 13.790 | 2.00 | 1.354 | 0.15 | 11.711 | 72.65 | 37.21 | −57.14 | −187.34 | yes |
| −2.0 | 14.005 | 0.62 | 0.720 | 0.12 | 11.665 | 72.36 | 36.48 | −58.49 | −189.32 | yes |
| −1.0 | 14.148 | 0.15 | 0.343 | 0.11 | 11.637 | 72.19 | 36.01 | −59.35 | −190.60 | yes |
| 0.0 | 14.290 | 0.00 | 0.000 | 0.11 | 11.611 | 72.03 | 35.55 | −60.23 | −191.90 | yes |
| 1.0 | 14.433 | 0.14 | −0.301 | 0.08 | 11.588 | 71.89 | 35.11 | −61.04 | −193.10 | yes |
| 2.0 | 14.576 | 0.52 | −0.550 | 0.03 | 11.571 | 71.78 | 34.72 | −61.80 | −194.22 | no |
| 3.5 | 14.791 | 0.90 | 0.097 | 0.13 | 11.666 | 72.37 | 35.52 | −60.55 | −192.46 | no |
| 5.0 | 15.005 | 1.13 | −0.431 | 0.16 | 11.622 | 72.10 | 35.00 | −61.45 | −193.78 | no |
| 7.0 | 15.291 | 2.47 | −1.055 | 0.17 | 11.566 | 71.75 | 34.22 | −62.86 | −195.84 | no |
| 9.5 | 15.648 | 5.58 | −1.704 | 0.15 | 11.501 | 71.35 | 33.14 | −64.83 | −198.73 | no |

Modes that are imaginary or under 0.1 THz are left out of the sums, and take their entropy with them. So the fit uses the longest run of volumes round the static one in which a real lowest mode keeps a third of its frequency, the share that is left out changes by under 0.05%, the cell relaxed, and the results lie on smooth curves.

The static energy is fitted by a third-order Birch–Murnaghan curve, which gives the calculated pressures within 0.01 GPa, and the phonons' free energy by a parabola, which misses it at 300 K by at most 0.008 meV per atom. Their sum F is least at the equilibrium volume. There B = V·∂²F/∂V², α = (∂s/∂V)/B with s the entropy, and Cp = Cv + T·V·B·α².

| T (K) | Volume (Å³/atom) | B (GPa) | α volume (10⁻⁶/K) | The same to first order | Cp (J/(K mol of atoms)) |
| --- | --- | --- | --- | --- | --- |
| 0 | 14.3644 | 32.4 | 0.0 | 0.0 | 0.000 |
| 50 | 14.3726 | 32.1 | 24.9 | 24.6 | 4.992 |
| 75 | 14.3830 | 31.8 | 32.2 | 31.8 | 7.621 |
| 100 | 14.3955 | 31.5 | 36.7 | 36.1 | 9.657 |
| 125 | 14.4092 | 31.2 | 39.6 | 38.7 | 11.331 |
| 150 | 14.4238 | 30.9 | 41.6 | 40.5 | 12.766 |

By 200 K the least free energy has left the volumes in the fit, and no value is given.

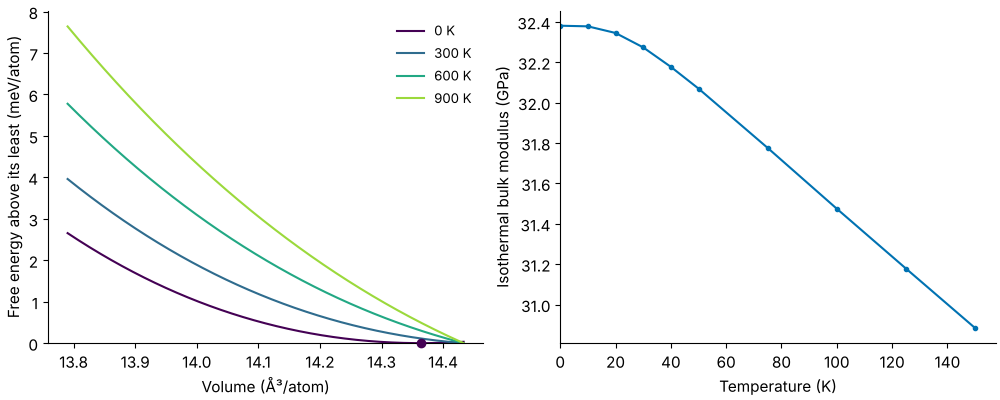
The fitted quasi-harmonic free energy of S6 against volume, each curve measured from its own lowest value, with a dot on each minimum that lies inside the range (left). The bulk modulus is the curvature at the minimum (right).

#### Error bars

The first-order calculation was repeated with a supercell of 1320 atoms, a mesh of 6×6×4 and strains of ±1.0%. Its lowest mode is 0.15 THz. At 300 K the two runs give the following.

| Run | α along a (10⁻⁶/K) | along b | along c | α volume | γ = αBV/Cv | Static B (GPa) | Cp (J/(K mol of atoms)) | Entropy (J/(K mol of atoms)) |
| --- | --- | --- | --- | --- | --- | --- | --- | --- |
| Main | 28.77 | 17.54 | 15.06 | 45.11 | 0.68 | 32.26 | 18.48 | 23.08 |
| Repeated | 28.62 | 17.47 | 15.84 | 45.42 | 0.69 | 32.25 | 18.48 | 23.08 |

The route over volume ends at 150 K, so the two theories' difference there is carried to 300 K in proportion to the temperature.

| Value | Source | Arithmetic | Change |
| --- | --- | --- | --- |
| Volume expansion, first order (10⁻⁶/K) | supercell, mesh and strain | 45.42 − 45.11 | 0.31 |
| Volume expansion, first order (10⁻⁶/K) | the two theories | (41.63 − 40.54) × 300/150 | 2.18 |
| Grüneisen parameter, αBV/Cv | supercell, mesh and strain | 0.69 − 0.68 | 0.01 |
| Grüneisen parameter, αBV/Cv | the two theories | 2.18 × 0.0152, which is BV/Cv in 10⁶ K | 0.03 |
| Cp (J/(K mol of atoms)) | supercell, mesh and strain | 18.48 − 18.48 | 0.00 |
| Cp (J/(K mol of atoms)) | the expansion's bar | 2 × 2.20/58.41 × 0.17, which is Cp − Cv; 58.41 is the sum of the principal expansions without their signs | 0.01 |
| Vibrational entropy (J/(K mol of atoms)) | supercell, mesh and strain | 23.08 − 23.08 | 0.00 |
| Static bulk modulus (GPa) | supercell, mesh and strain | 32.25 − 32.26 | −0.01 |

A value's bar is the root of the sum of the squares of its changes, and at least one in the last place that is printed.

### The polymorph's values

| At 300 K | Value | Error bar | The bar covers |
| --- | --- | --- | --- |
| Volume expansion, first order (10⁻⁶/K) | 45.1 | ±2.2 | supercell, mesh and strain; the two theories |
| Grüneisen parameter, αBV/Cv | 0.68 | ±0.03 | supercell, mesh and strain; the two theories |
| Cp (J/(K mol of atoms)) | 18.48 | ±0.01 | supercell, mesh and strain; the expansion's bar |
| Vibrational entropy (J/(K mol of atoms)) | 23.08 | ±0.01 | supercell, mesh and strain |
| Static bulk modulus (GPa) | 32.3 | ±0.1 | supercell, mesh and strain |
| Cp (J/(g K)) | 0.502 | ±0.001 | supercell, mesh and strain; the expansion's bar |
| Debye temperature of the hot limit, from the mean square frequency (K) | 916 | not calculated | nothing |

The linear expansion of S6 at 300 K, to first order and in 10⁻⁶/K, is:

| Run | Along a | Along b | Along c | Least principal value | Middle | Greatest |
| --- | --- | --- | --- | --- | --- | --- |
| Main | 28.8 | 17.5 | 15.1 | −6.6 | 16.3 | 35.4 |
| Repeated with other settings | 28.6 | 17.5 | 15.8 | −6.8 | 16.6 | 35.6 |

As a test, six supercells were drawn from the harmonic phonons' own distribution of displacements, with zero-point motion. This is the rms force that the harmonic constants miss in them, as a share of the whole, at the first of 100, 300 and 600 K where it passes 40%. The test's supercell is smaller than the phonons', and has harmonic constants of its own. A large share need not shift an element's mean frequency much.

| T (K) | All atoms of S6 | O | Si | Cu | Se | Sr |
| --- | --- | --- | --- | --- | --- | --- |
| 600 | 34% | 35% | 25% | 39% | 36% | 51% |

No bar covers anharmonicity beyond the quasi-harmonic level or the functional's error. For Sr in S6 51% of the rms force isn't harmonic at 600 K, so that element's motion is rough from there. No separate long-range electric term is added to the phonons, so the splitting of longitudinal from transverse optical modes is missing at Γ and rough near it. Values above room temperature assume that the phase survives.

## Thermal conductivity of the lattice of polymorph S6

The phonons here are calculated in the learned interatomic potential that was used for the structure search.

Phonons carry heat in two ways. Each mode travels as a particle until it is scattered, which gives κ = Σ c·v·v·τ/V from its heat capacity c, group velocity v and lifetime τ. Where branches lie closer together than their widths, heat also passes between them like a wave. That second part, the coherence, comes from the terms of the Green–Kubo formula that join two different branches at one wave vector, each weighted by a Lorentzian of their difference in frequency with the sum of their widths. It is negligible in simple crystals, but its share grows with temperature, and it can dominate in large or soft cells. Both need the modes' widths, and so the cubic part of the energy.

### Polymorph S6

The structure (44 atoms in the primitive cell) is at rest in the potential, and its harmonic constants come from a supercell of 2640 atoms.

#### How anharmonic it is

Six supercells were drawn at each temperature from the harmonic phonons' own distribution of displacements, with zero-point motion and without modes under 0.3 THz. The measure is the rms of the force that the harmonic constants miss, over the rms of the whole force. The test's supercell is smaller than the phonons', and has harmonic constants of its own. Perturbation theory is taken here to be rough where that passes 0.4.

| T (K) | All atoms | O | Si | Cu | Se | Sr |
| --- | --- | --- | --- | --- | --- | --- |
| 100 | 0.179 | 0.178 | 0.179 | 0.196 | 0.174 | 0.221 |
| 300 | 0.236 | 0.242 | 0.202 | 0.281 | 0.249 | 0.306 |
| 600 | 0.340 | 0.353 | 0.252 | 0.390 | 0.355 | 0.508 |

#### Third-order force constants

Each atom of the primitive cell was moved by ±0.03 Å along each axis, together with each atom within 5.18 Å of it, in a supercell of 132 atoms. That took 66,600 supercells. From the force F on a third atom, Φ = −[F(+,+) − F(+,−) − F(−,+) + F(−,−)]/(4h²), where h is the step. The constants were kept for the 38,420 ordered sets of three atoms, the first in the primitive cell, that all lie within that range of one another. They should not depend on the order of the three, and averaging over the orders changed them by 0.26%. They should also sum to zero over any one atom, since moving the whole crystal costs nothing. The cut-off breaks that rule slightly, and restoring it changed them by 0.44%.

#### Widths

A mode decays into two others, or merges with one, at a rate given by the golden rule, and its width is that rate over 2π. The sum runs over a mesh of 75 wave vectors, of which 38 are distinct, with tetrahedra for the conservation of energy. Natural isotopes add a width that doesn't depend on temperature. Widths here are full widths in THz, and a lifetime is τ = 1/(2π × width). These are the optical modes at Γ. The rule fails for a mode that is wider than its frequency, and overstates the isotopes' width in a flat branch. No separate long-range electric term is added to the phonons, so the splitting of longitudinal from transverse optical modes is missing at Γ and rough near it.

| Mode | THz | Width at 100 K | 300 K | 600 K | From isotopes | Lifetime at 300 K (ps) |
| --- | --- | --- | --- | --- | --- | --- |
| 4 | 1.43 | 0.0205 | 0.0717 | 0.1462 | 0.0001 | 2.22 |
| 5 | 1.57 | 0.0198 | 0.0703 | 0.1440 | 0.0001 | 2.26 |
| 6 | 1.58 | 0.0370 | 0.1273 | 0.2587 | 0.0002 | 1.25 |
| 7 | 1.71 | 0.0156 | 0.0532 | 0.1085 | 0.0003 | 2.98 |
| 8 | 1.79 | 0.0129 | 0.0451 | 0.0922 | 0.0001 | 3.52 |
| 9 | 1.82 | 0.0116 | 0.0418 | 0.0858 | 0.0001 | 3.80 |
| 10 | 1.97 | 0.0226 | 0.0775 | 0.1580 | 0.0001 | 2.05 |
| 11 | 2.03 | 0.0114 | 0.0398 | 0.0812 | 0.0004 | 3.96 |
| 12 | 2.15 | 0.0168 | 0.0577 | 0.1179 | 0.0006 | 2.73 |
| 13 | 2.22 | 0.0193 | 0.0708 | 0.1469 | 0.0009 | 2.22 |
| 14 | 2.36 | 0.0195 | 0.0683 | 0.1397 | 0.0004 | 2.32 |
| 15 | 2.44 | 0.0171 | 0.0598 | 0.1224 | 0.0013 | 2.60 |
| 16 | 2.48 | 0.0223 | 0.0775 | 0.1582 | 0.0006 | 2.04 |
| 17 | 2.60 | 0.0353 | 0.1192 | 0.2424 | 0.0005 | 1.33 |
| 18 | 2.68 | 0.0250 | 0.0849 | 0.1735 | 0.0004 | 1.87 |
| 19 | 2.72 | 0.0279 | 0.0943 | 0.1920 | 0.0007 | 1.68 |
| 20 | 2.82 | 0.0283 | 0.0944 | 0.1923 | 0.0007 | 1.67 |
| 21 | 2.84 | 0.0334 | 0.1097 | 0.2227 | 0.0008 | 1.44 |
| 22 | 2.93 | 0.0352 | 0.1168 | 0.2370 | 0.0008 | 1.35 |
| 23 | 3.00 | 0.0304 | 0.1014 | 0.2059 | 0.0006 | 1.56 |
| 24 | 3.03 | 0.0215 | 0.0732 | 0.1493 | 0.0022 | 2.11 |
| 25 | 3.10 | 0.0386 | 0.1255 | 0.2542 | 0.0022 | 1.25 |
| 26 | 3.16 | 0.0360 | 0.1185 | 0.2403 | 0.0011 | 1.33 |
| 27 | 3.21 | 0.0266 | 0.0903 | 0.1840 | 0.0004 | 1.75 |
| 28 | 3.27 | 0.0373 | 0.1243 | 0.2525 | 0.0008 | 1.27 |
| 29 | 3.36 | 0.0519 | 0.1706 | 0.3456 | 0.0005 | 0.930 |
| 30 | 3.46 | 0.0320 | 0.1056 | 0.2147 | 0.0005 | 1.50 |
| 31 | 3.73 | 0.0331 | 0.1073 | 0.2181 | 0.0007 | 1.47 |
| 32 | 3.76 | 0.0409 | 0.1408 | 0.2889 | 0.0002 | 1.13 |
| 33 | 3.76 | 0.0501 | 0.1570 | 0.3170 | 0.0005 | 1.01 |
| 34 | 3.85 | 0.0294 | 0.1017 | 0.2082 | 0.0004 | 1.56 |
| 35 | 3.91 | 0.0367 | 0.1205 | 0.2452 | 0.0003 | 1.32 |
| 36 | 4.03 | 0.0305 | 0.1051 | 0.2157 | 0.0041 | 1.46 |
| 37 | 4.10 | 0.0343 | 0.1134 | 0.2309 | 0.0103 | 1.29 |
| 38 | 4.20 | 0.0470 | 0.1529 | 0.3116 | 0.0004 | 1.04 |
| 39 | 4.35 | 0.0400 | 0.1380 | 0.2825 | 0.0013 | 1.14 |
| 40 | 4.39 | 0.0575 | 0.1844 | 0.3744 | 0.0007 | 0.860 |
| 41 | 4.47 | 0.0774 | 0.2382 | 0.4811 | 0.0015 | 0.664 |
| 42 | 4.58 | 0.0650 | 0.2069 | 0.4195 | 0.0015 | 0.764 |
| 43 | 4.69 | 0.0662 | 0.2173 | 0.4439 | 0.0009 | 0.729 |
| 44 | 4.81 | 0.0559 | 0.1899 | 0.3906 | 0.0012 | 0.833 |
| 45 | 4.90 | 0.0542 | 0.1787 | 0.3656 | 0.0005 | 0.888 |
| 46 | 5.01 | 0.0507 | 0.1630 | 0.3313 | 0.0011 | 0.970 |
| 47 | 5.15 | 0.0506 | 0.1745 | 0.3615 | 0.0006 | 0.909 |
| 48 | 5.18 | 0.0488 | 0.1643 | 0.3376 | 0.0003 | 0.967 |
| 49 | 5.21 | 0.0731 | 0.2352 | 0.4794 | 0.0011 | 0.674 |
| 50 | 5.50 | 0.0609 | 0.1979 | 0.4041 | 0.0011 | 0.800 |
| 51 | 5.64 | 0.0644 | 0.2055 | 0.4189 | 0.0014 | 0.769 |
| 52 | 5.71 | 0.0745 | 0.2326 | 0.4718 | 0.0001 | 0.684 |
| 53 | 5.80 | 0.0557 | 0.1820 | 0.3726 | 0.0012 | 0.869 |
| 54 | 5.99 | 0.0654 | 0.2130 | 0.4367 | 0.0010 | 0.744 |
| 55 | 6.18 | 0.0699 | 0.2264 | 0.4654 | 0.0020 | 0.697 |
| 56 | 6.46 | 0.0781 | 0.2580 | 0.5352 | 0.0010 | 0.614 |
| 57 | 6.52 | 0.0572 | 0.1837 | 0.3767 | 0.0030 | 0.853 |
| 58 | 6.98 | 0.1127 | 0.3556 | 0.7306 | 0.0008 | 0.447 |
| 59 | 7.10 | 0.0726 | 0.2439 | 0.5081 | 0.0001 | 0.652 |
| 60 | 7.38 | 0.0920 | 0.3037 | 0.6300 | 0.0015 | 0.521 |
| 61 | 7.45 | 0.0742 | 0.2424 | 0.5086 | 0.0020 | 0.651 |
| 62 | 7.55 | 0.0939 | 0.3083 | 0.6439 | 0.0022 | 0.513 |
| 63 | 7.85 | 0.0890 | 0.2749 | 0.5655 | 0.0020 | 0.575 |
| 64 | 8.04 | 0.0869 | 0.2713 | 0.5602 | 0.0011 | 0.584 |
| 65 | 8.29 | 0.0640 | 0.2276 | 0.4787 | 0.0043 | 0.686 |
| 66 | 8.73 | 0.0908 | 0.2638 | 0.5374 | 0.0025 | 0.598 |
| 67 | 8.93 | 0.1013 | 0.2810 | 0.5669 | 0.0062 | 0.554 |
| 68 | 9.04 | 0.0686 | 0.2142 | 0.4487 | 0.0013 | 0.738 |
| 69 | 9.29 | 0.0727 | 0.2331 | 0.4903 | 0.0033 | 0.673 |
| 70 | 9.69 | 0.0964 | 0.2735 | 0.5670 | 0.0012 | 0.580 |
| 71 | 9.88 | 0.0997 | 0.2943 | 0.6049 | 0.0010 | 0.539 |
| 72 | 9.93 | 0.1203 | 0.3276 | 0.6610 | 0.0023 | 0.482 |
| 73 | 10.27 | 0.0800 | 0.2487 | 0.5200 | 0.0012 | 0.637 |
| 74 | 10.59 | 0.0879 | 0.2454 | 0.4981 | 0.0062 | 0.633 |
| 75 | 10.70 | 0.0901 | 0.2725 | 0.5622 | 0.0000 | 0.584 |
| 76 | 11.24 | 0.0736 | 0.2180 | 0.4454 | 0.0034 | 0.719 |
| 77 | 11.47 | 0.0666 | 0.2167 | 0.4476 | 0.0074 | 0.710 |
| 78 | 11.69 | 0.0623 | 0.1817 | 0.3697 | 0.0194 | 0.792 |
| 79 | 11.92 | 0.1047 | 0.2767 | 0.5615 | 0.0025 | 0.570 |
| 80 | 12.11 | 0.0820 | 0.2222 | 0.4538 | 0.0146 | 0.672 |
| 81 | 12.26 | 0.1120 | 0.9891 | 2.7354 | 0.0071 | 0.160 |
| 82 | 12.71 | 0.0885 | 0.2375 | 0.4856 | 0.0058 | 0.654 |
| 83 | 12.74 | 0.0898 | 0.2342 | 0.4726 | 0.0046 | 0.666 |
| 84 | 12.87 | 0.0803 | 0.2298 | 0.4772 | 0.0048 | 0.678 |
| 85 | 13.51 | 0.1975 | 0.5016 | 0.9982 | 0.0000 | 0.317 |
| 86 | 13.95 | 0.1054 | 0.2866 | 0.5875 | 0.0020 | 0.551 |
| 87 | 14.09 | 0.1157 | 0.3000 | 0.6067 | 0.0063 | 0.520 |
| 88 | 14.17 | 0.1368 | 0.3675 | 0.7512 | 0.0015 | 0.431 |
| 89 | 14.48 | 0.1089 | 0.3016 | 0.6148 | 0.0075 | 0.515 |
| 90 | 14.54 | 0.1097 | 0.2819 | 0.5734 | 0.0011 | 0.562 |
| 91 | 14.88 | 0.0689 | 0.1621 | 0.3215 | 0.0188 | 0.880 |
| 92 | 15.30 | 0.1777 | 0.4062 | 0.8103 | 0.0000 | 0.392 |
| 93 | 15.53 | 0.1491 | 0.3575 | 0.7214 | 0.0079 | 0.436 |
| 94 | 15.62 | 0.1602 | 0.3573 | 0.7093 | 0.0047 | 0.440 |
| 95 | 15.98 | 0.1916 | 0.4229 | 0.8239 | 0.0001 | 0.376 |
| 96 | 16.30 | 0.0911 | 0.2277 | 0.4576 | 0.0009 | 0.696 |
| 97 | 16.42 | 0.1147 | 0.2816 | 0.5703 | 0.0113 | 0.543 |
| 98 | 16.68 | 0.2044 | 0.4620 | 0.9172 | 0.0000 | 0.344 |
| 99 | 17.05 | 0.1114 | 0.2695 | 0.5365 | 0.0122 | 0.565 |
| 100 | 17.41 | 0.1679 | 0.3673 | 0.7116 | 0.0028 | 0.430 |
| 101 | 17.84 | 0.1322 | 0.2821 | 0.5486 | 0.0000 | 0.564 |
| 102 | 17.96 | 0.0937 | 0.2251 | 0.4527 | 0.0119 | 0.672 |
| 103 | 19.10 | 0.1644 | 0.3634 | 0.7285 | 0.0202 | 0.415 |
| 104 | 19.23 | 0.1747 | 0.3577 | 0.6928 | 0.0000 | 0.445 |
| 105 | 20.93 | 0.1135 | 0.2346 | 0.4611 | 0.0298 | 0.602 |
| 106 | 21.19 | 0.1956 | 0.3483 | 0.6409 | 0.0277 | 0.423 |
| 107 | 21.43 | 0.1863 | 0.3260 | 0.5975 | 0.0242 | 0.454 |
| 108 | 21.69 | 0.0964 | 0.1894 | 0.3571 | 0.0717 | 0.610 |
| 109 | 21.86 | 0.2241 | 0.3730 | 0.6717 | 0.0069 | 0.419 |
| 110 | 22.17 | 0.1125 | 0.2126 | 0.3960 | 0.0286 | 0.660 |
| 111 | 22.33 | 0.1591 | 0.2918 | 0.5444 | 0.0084 | 0.530 |
| 112 | 22.55 | 0.1170 | 0.2433 | 0.4632 | 0.0111 | 0.626 |
| 113 | 22.75 | 0.1995 | 0.3434 | 0.6211 | 0.0030 | 0.460 |
| 114 | 23.53 | 0.1151 | 0.2163 | 0.4075 | 0.0761 | 0.544 |
| 115 | 23.89 | 0.1510 | 0.2478 | 0.4388 | 0.0583 | 0.520 |
| 116 | 24.46 | 0.0508 | 0.0999 | 0.1846 | 0.2451 | 0.461 |
| 117 | 24.54 | 1.5870 | 2.1795 | 3.6610 | 0.1808 | 0.0674 |
| 118 | 26.07 | 0.3189 | 0.5064 | 0.8898 | 0.3701 | 0.182 |
| 119 | 27.05 | 0.1574 | 0.2708 | 0.4906 | 0.1736 | 0.358 |
| 120 | 27.38 | 0.1411 | 0.2826 | 0.5283 | 0.0000 | 0.563 |
| 121 | 27.98 | 0.1261 | 0.2620 | 0.4956 | 0.0000 | 0.607 |
| 122 | 28.40 | 0.1716 | 0.3215 | 0.5911 | 0.0001 | 0.495 |
| 123 | 28.69 | 0.1283 | 0.2565 | 0.4750 | 0.0000 | 0.621 |
| 124 | 29.08 | 0.0976 | 0.1833 | 0.3361 | 0.0506 | 0.681 |
| 125 | 29.77 | 0.1230 | 0.2546 | 0.4743 | 0.0000 | 0.625 |
| 126 | 30.15 | 0.1449 | 0.2846 | 0.5226 | 0.0032 | 0.553 |
| 127 | 30.69 | 0.1169 | 0.1875 | 0.3245 | 0.1431 | 0.481 |
| 128 | 30.95 | 0.1691 | 0.2467 | 0.4132 | 0.0275 | 0.580 |
| 129 | 31.27 | 0.0991 | 0.1974 | 0.3624 | 0.0400 | 0.670 |
| 130 | 31.81 | 0.0879 | 0.1426 | 0.2470 | 0.0000 | 1.12 |
| 131 | 33.06 | 0.0892 | 0.1555 | 0.2751 | 0.2178 | 0.426 |
| 132 | 33.80 | 0.1127 | 0.1745 | 0.2949 | 0.0000 | 0.912 |

Over the whole mesh at 300 K, with the branches numbered by frequency and the means weighted by heat capacity:

| Branch | Mean THz | Heat capacity (kJ/(m³ K)) | Mean speed (km/s) | Mean width (THz) | Particle conductivity (mW/(m K)) |
| --- | --- | --- | --- | --- | --- |
| 1 | 0.91 | 21.6 | 1.116 | 0.0436 | 69.8 |
| 2 | 1.04 | 21.6 | 1.128 | 0.0401 | 101.6 |
| 3 | 1.22 | 21.6 | 0.909 | 0.0489 | 37.4 |
| 4 | 1.39 | 21.9 | 0.623 | 0.0620 | 13.4 |
| 5 | 1.53 | 21.8 | 0.478 | 0.0664 | 5.9 |
| 6 | 1.62 | 21.8 | 0.424 | 0.0638 | 4.6 |
| 7 | 1.72 | 21.8 | 0.430 | 0.0621 | 4.1 |
| 8 | 1.84 | 21.8 | 0.483 | 0.0624 | 5.7 |
| 9 | 1.92 | 21.8 | 0.428 | 0.0638 | 3.8 |
| 10 | 2.01 | 21.8 | 0.353 | 0.0671 | 2.8 |
| 11 | 2.08 | 21.8 | 0.385 | 0.0666 | 3.5 |
| 12 | 2.15 | 21.7 | 0.382 | 0.0678 | 3.0 |
| 13 | 2.23 | 21.7 | 0.292 | 0.0686 | 1.9 |
| 14 | 2.31 | 21.7 | 0.387 | 0.0693 | 3.1 |
| 15 | 2.39 | 21.7 | 0.350 | 0.0695 | 2.4 |
| 16 | 2.45 | 21.7 | 0.339 | 0.0752 | 2.2 |
| 17 | 2.52 | 21.7 | 0.296 | 0.0795 | 1.5 |
| 18 | 2.59 | 21.6 | 0.351 | 0.0798 | 2.2 |
| 19 | 2.67 | 21.6 | 0.359 | 0.0798 | 2.3 |
| 20 | 2.75 | 21.6 | 0.327 | 0.0811 | 1.9 |
| 21 | 2.83 | 21.6 | 0.344 | 0.0912 | 1.8 |
| 22 | 2.90 | 21.6 | 0.299 | 0.0995 | 1.2 |
| 23 | 2.97 | 21.5 | 0.269 | 0.1016 | 1.1 |
| 24 | 3.04 | 21.5 | 0.295 | 0.1051 | 1.2 |
| 25 | 3.11 | 21.5 | 0.292 | 0.1038 | 1.2 |
| 26 | 3.18 | 21.5 | 0.229 | 0.1045 | 0.8 |
| 27 | 3.25 | 21.5 | 0.303 | 0.1112 | 1.2 |
| 28 | 3.32 | 21.4 | 0.349 | 0.1211 | 1.5 |
| 29 | 3.41 | 21.4 | 0.303 | 0.1355 | 0.9 |
| 30 | 3.50 | 21.4 | 0.330 | 0.1234 | 1.2 |
| 31 | 3.60 | 21.4 | 0.329 | 0.1223 | 1.4 |
| 32 | 3.70 | 21.3 | 0.310 | 0.1286 | 1.1 |
| 33 | 3.79 | 21.3 | 0.266 | 0.1193 | 0.9 |
| 34 | 3.88 | 21.3 | 0.298 | 0.1079 | 1.1 |
| 35 | 3.97 | 21.2 | 0.186 | 0.1142 | 0.4 |
| 36 | 4.04 | 21.2 | 0.220 | 0.1393 | 0.5 |
| 37 | 4.09 | 21.2 | 0.231 | 0.1417 | 0.5 |
| 38 | 4.17 | 21.2 | 0.265 | 0.1487 | 0.6 |
| 39 | 4.27 | 21.1 | 0.324 | 0.1543 | 1.0 |
| 40 | 4.37 | 21.1 | 0.363 | 0.1788 | 1.0 |
| 41 | 4.48 | 21.0 | 0.296 | 0.2023 | 0.6 |
| 42 | 4.59 | 21.0 | 0.290 | 0.2248 | 0.5 |
| 43 | 4.71 | 20.9 | 0.284 | 0.1865 | 0.6 |
| 44 | 4.83 | 20.9 | 0.275 | 0.1881 | 0.5 |
| 45 | 4.93 | 20.9 | 0.316 | 0.2018 | 0.7 |
| 46 | 5.03 | 20.8 | 0.328 | 0.1997 | 0.7 |
| 47 | 5.12 | 20.8 | 0.406 | 0.2103 | 1.0 |
| 48 | 5.23 | 20.7 | 0.370 | 0.1924 | 0.9 |
| 49 | 5.35 | 20.7 | 0.410 | 0.1789 | 1.3 |
| 50 | 5.48 | 20.6 | 0.492 | 0.1828 | 1.7 |
| 51 | 5.64 | 20.5 | 0.386 | 0.1994 | 0.9 |
| 52 | 5.76 | 20.5 | 0.343 | 0.2062 | 0.8 |
| 53 | 5.89 | 20.4 | 0.341 | 0.1999 | 0.8 |
| 54 | 6.02 | 20.3 | 0.433 | 0.2042 | 1.3 |
| 55 | 6.22 | 20.2 | 0.534 | 0.2128 | 1.7 |
| 56 | 6.50 | 20.1 | 0.379 | 0.2236 | 0.8 |
| 57 | 6.70 | 20.0 | 0.498 | 0.2359 | 1.3 |
| 58 | 6.95 | 19.8 | 0.351 | 0.2599 | 0.6 |
| 59 | 7.20 | 19.7 | 0.385 | 0.2913 | 0.7 |
| 60 | 7.39 | 19.6 | 0.379 | 0.2800 | 0.7 |
| 61 | 7.53 | 19.5 | 0.352 | 0.2847 | 0.6 |
| 62 | 7.69 | 19.4 | 0.425 | 0.3118 | 0.8 |
| 63 | 7.90 | 19.3 | 0.377 | 0.2594 | 0.6 |
| 64 | 8.09 | 19.1 | 0.496 | 0.2739 | 1.1 |
| 65 | 8.34 | 19.0 | 0.372 | 0.2597 | 0.6 |
| 66 | 8.70 | 18.7 | 0.259 | 0.2635 | 0.3 |
| 67 | 8.95 | 18.6 | 0.329 | 0.3277 | 0.6 |
| 68 | 9.11 | 18.5 | 0.506 | 0.2675 | 1.3 |
| 69 | 9.24 | 18.4 | 0.292 | 0.2555 | 0.4 |
| 70 | 9.47 | 18.2 | 0.588 | 0.2619 | 1.8 |
| 71 | 9.76 | 18.0 | 0.410 | 0.2719 | 0.7 |
| 72 | 9.97 | 17.8 | 0.409 | 0.2685 | 0.8 |
| 73 | 10.25 | 17.6 | 0.376 | 0.2380 | 0.7 |
| 74 | 10.58 | 17.4 | 0.363 | 0.2290 | 0.8 |
| 75 | 10.89 | 17.2 | 0.484 | 0.2487 | 1.1 |
| 76 | 11.30 | 16.8 | 0.317 | 0.2359 | 0.4 |
| 77 | 11.48 | 16.7 | 0.413 | 0.2438 | 0.7 |
| 78 | 11.68 | 16.5 | 0.317 | 0.2408 | 0.5 |
| 79 | 11.88 | 16.4 | 0.313 | 0.2275 | 0.5 |
| 80 | 12.11 | 16.2 | 0.190 | 0.2630 | 0.2 |
| 81 | 12.31 | 16.1 | 0.211 | 0.6413 | 0.1 |
| 82 | 12.76 | 15.7 | 0.270 | 0.2228 | 0.3 |
| 83 | 12.90 | 15.6 | 0.377 | 0.2377 | 0.7 |
| 84 | 13.11 | 15.4 | 0.594 | 0.2561 | 1.3 |
| 85 | 13.56 | 15.0 | 0.109 | 0.5481 | 0.0 |
| 86 | 13.80 | 14.9 | 0.403 | 0.3972 | 0.4 |
| 87 | 14.03 | 14.7 | 0.352 | 0.2572 | 0.4 |
| 88 | 14.23 | 14.5 | 0.301 | 0.3249 | 0.3 |
| 89 | 14.47 | 14.3 | 0.279 | 0.3660 | 0.2 |
| 90 | 14.66 | 14.2 | 0.290 | 0.3260 | 0.2 |
| 91 | 14.87 | 14.0 | 0.273 | 0.3172 | 0.2 |
| 92 | 15.34 | 13.6 | 0.161 | 0.3591 | 0.1 |
| 93 | 15.50 | 13.5 | 0.298 | 0.3770 | 0.2 |
| 94 | 15.71 | 13.3 | 0.373 | 0.3540 | 0.3 |
| 95 | 16.02 | 13.1 | 0.247 | 0.3803 | 0.1 |
| 96 | 16.19 | 12.9 | 0.289 | 0.2949 | 0.3 |
| 97 | 16.39 | 12.8 | 0.256 | 0.3380 | 0.2 |
| 98 | 16.80 | 12.4 | 0.374 | 0.4760 | 0.2 |
| 99 | 17.08 | 12.2 | 0.387 | 0.2963 | 0.4 |
| 100 | 17.31 | 12.0 | 0.413 | 0.3106 | 0.4 |
| 101 | 17.92 | 11.5 | 0.198 | 0.3724 | 0.1 |
| 102 | 18.09 | 11.4 | 0.293 | 0.3092 | 0.3 |
| 103 | 18.99 | 10.7 | 0.484 | 0.3890 | 0.5 |
| 104 | 19.42 | 10.4 | 0.495 | 0.3639 | 0.5 |
| 105 | 20.93 | 9.3 | 0.425 | 0.2673 | 0.4 |
| 106 | 21.25 | 9.1 | 0.438 | 0.3782 | 0.3 |
| 107 | 21.46 | 8.9 | 0.315 | 0.3117 | 0.2 |
| 108 | 21.71 | 8.8 | 0.210 | 0.2792 | 0.1 |
| 109 | 21.93 | 8.6 | 0.330 | 0.4044 | 0.2 |
| 110 | 22.19 | 8.4 | 0.442 | 0.2495 | 0.4 |
| 111 | 22.42 | 8.3 | 0.415 | 0.2906 | 0.3 |
| 112 | 22.63 | 8.1 | 0.437 | 0.3050 | 0.3 |
| 113 | 22.99 | 7.9 | 0.448 | 0.2664 | 0.4 |
| 114 | 23.47 | 7.6 | 0.583 | 0.2662 | 0.6 |
| 115 | 23.93 | 7.3 | 0.133 | 0.3797 | 0.0 |
| 116 | 24.47 | 7.0 | 0.132 | 0.4518 | 0.0 |
| 117 | 24.55 | 6.9 | 0.126 | 1.8646 | 0.0 |
| 118 | 26.08 | 6.1 | 0.213 | 0.8885 | 0.0 |
| 119 | 27.02 | 5.6 | 0.170 | 0.5205 | 0.0 |
| 120 | 27.57 | 5.3 | 0.395 | 0.4335 | 0.1 |
| 121 | 28.22 | 5.0 | 0.574 | 0.3731 | 0.3 |
| 122 | 28.55 | 4.9 | 0.310 | 0.3613 | 0.1 |
| 123 | 28.81 | 4.7 | 0.488 | 0.2826 | 0.3 |
| 124 | 29.06 | 4.6 | 0.434 | 0.2863 | 0.2 |
| 125 | 29.88 | 4.3 | 0.264 | 0.2771 | 0.1 |
| 126 | 30.26 | 4.1 | 0.328 | 0.3475 | 0.1 |
| 127 | 30.65 | 4.0 | 0.315 | 0.3210 | 0.1 |
| 128 | 30.99 | 3.8 | 0.226 | 0.6667 | 0.1 |
| 129 | 31.43 | 3.7 | 0.450 | 0.2717 | 0.2 |
| 130 | 32.07 | 3.5 | 0.894 | 0.2343 | 0.8 |
| 131 | 33.12 | 3.1 | 0.564 | 0.2888 | 0.5 |
| 132 | 33.92 | 2.9 | 0.486 | 0.3105 | 0.2 |

The heat capacity comes to 2.13 MJ/(m³ K), and the last column to 0.340 W/(m K). The mean mode moves at 0.37 km/s and has a width of 0.21 THz, against a mean spacing between branches of 34.21/132 = 0.26 THz. Weighted by the particle conductivity, the median speed is 1.46 km/s, the median lifetime 4.2 ps and the median mean free path 7.3 nm.

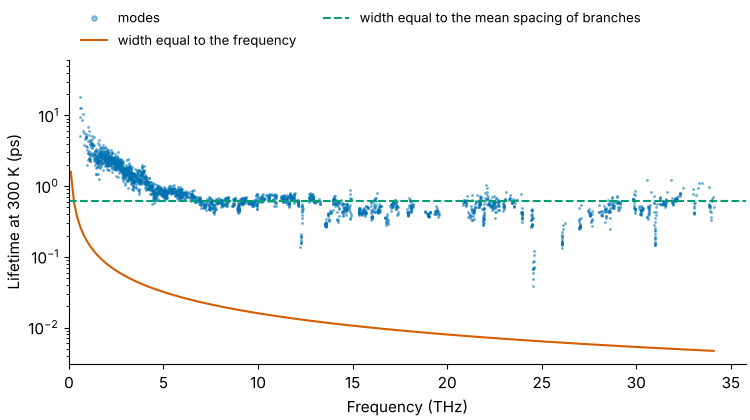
The lifetimes at 300 K of 2,500 modes of S6, picked at random from the mesh's distinct wave vectors. Modes below the dashed line overlap their neighbours, as do some above it where branches crowd. Below the solid line a mode would hardly oscillate, and none of those drawn lies there.

#### The conductivity

Conductivities are in W/(m K). x, y and z are the Cartesian axes in which the conventional cell's unit vectors are a = (−1.000, 0.021, 0.008), b = (−0.306, −0.952, −0.013), c = (−0.019, −0.344, 0.939).

| T (K) | xx | yy | zz | yz | xz | xy | Mean as particles | Mean between branches | Mean in total | Width ÷ frequency, capped at 100%, mean by heat capacity |
| --- | --- | --- | --- | --- | --- | --- | --- | --- | --- | --- |
| 50 | 2.293 | 2.477 | 2.603 | 0.253 | −0.004 | −0.672 | 2.420 | 0.038 | 2.458 | 0.4% |
| 100 | 1.082 | 1.176 | 1.214 | 0.127 | 0.012 | −0.294 | 1.023 | 0.135 | 1.158 | 1.0% |
| 150 | 0.828 | 0.907 | 0.922 | 0.103 | 0.014 | −0.205 | 0.668 | 0.218 | 0.886 | 1.6% |
| 200 | 0.730 | 0.814 | 0.816 | 0.097 | 0.016 | −0.166 | 0.502 | 0.285 | 0.787 | 2.1% |
| 300 | 0.662 | 0.762 | 0.749 | 0.097 | 0.018 | −0.132 | 0.340 | 0.384 | 0.724 | 3.0% |
| 400 | 0.645 | 0.759 | 0.738 | 0.101 | 0.020 | −0.116 | 0.260 | 0.454 | 0.714 | 3.9% |
| 500 | 0.641 | 0.767 | 0.742 | 0.105 | 0.021 | −0.106 | 0.211 | 0.505 | 0.716 | 4.8% |
| 600 | 0.643 | 0.778 | 0.750 | 0.108 | 0.022 | −0.100 | 0.178 | 0.545 | 0.724 | 5.7% |
| 750 | 0.650 | 0.795 | 0.765 | 0.111 | 0.023 | −0.094 | 0.144 | 0.592 | 0.736 | 7.1% |
| 900 | 0.659 | 0.811 | 0.780 | 0.113 | 0.024 | −0.090 | 0.121 | 0.629 | 0.750 | 8.4% |

At 300 K the principal values are 0.545, 0.737 and 0.891, and the terms between branches give 53% of the mean. From 300 to 600 K the mean goes as T to the power 0.00, where particles with a classical heat capacity would give −1. The value at 50 K hangs on few modes, and is the least sure.

With the heat capacity C, the mean conductivity gives the diffusivity κ/C, which sets how fast a change of temperature spreads, and the effusivity √(κC), which sets how much heat a surface takes up.

| T (K) | κ (W/(m K)) | C (MJ/(m³ K)) | Diffusivity (mm²/s) | Effusivity (W √s/(m² K)) |
| --- | --- | --- | --- | --- |
| 100 | 1.16 | 1.11 | 1.04 | 1140 |
| 300 | 0.724 | 2.13 | 0.341 | 1240 |
| 600 | 0.724 | 2.61 | 0.277 | 1380 |

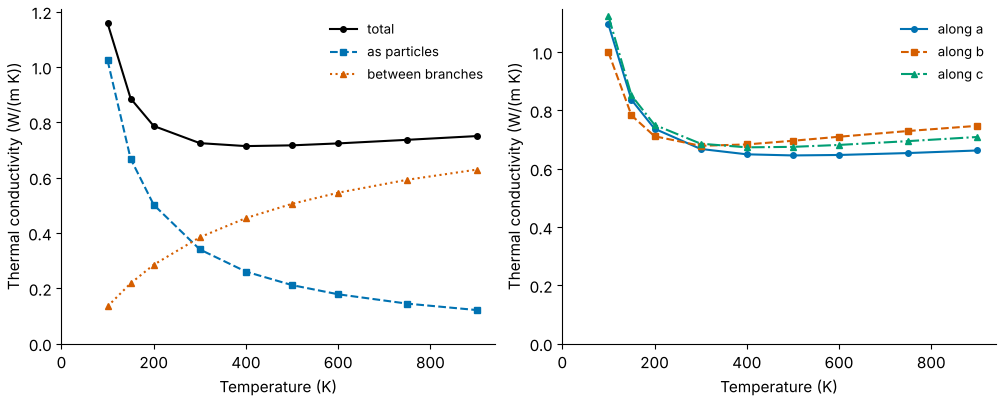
The lattice's thermal conductivity of S6, from the first run (on a mesh, with Lorentzian lines), as the mean over directions with its two parts (left), and in total along the conventional cell's axes (right).

#### Which phonons carry it

| Frequency (THz) | Particle conductivity at 300 K (mW/(m K)) |
| --- | --- |
| 0.00 to 1.70 | 233.7 |
| 1.70 to 3.41 | 49.7 |
| 3.41 to 5.11 | 14.1 |
| 5.11 to 6.82 | 11.7 |
| 6.82 to 8.52 | 5.9 |
| 8.52 to 10.23 | 6.2 |
| 10.23 to 11.93 | 4.4 |
| 11.93 to 13.64 | 2.6 |
| 13.64 to 15.34 | 1.8 |
| 15.34 to 17.05 | 1.5 |
| 17.05 to 18.75 | 1.0 |
| 18.75 to 20.46 | 0.9 |
| 20.46 to 22.16 | 1.3 |
| 22.16 to 23.87 | 2.1 |
| 23.87 to 25.57 | 0.0 |
| 25.57 to 27.28 | 0.1 |
| 27.28 to 28.98 | 0.8 |
| 28.98 to 30.69 | 0.4 |
| 30.69 to 32.39 | 1.1 |
| 32.39 to 34.09 | 0.7 |

| Mean free path up to (nm) | Share of the particle conductivity |
| --- | --- |
| 0.12 | 0.4% |
| 0.24 | 3.1% |
| 0.48 | 12.2% |
| 0.96 | 22.7% |
| 1.9 | 33.8% |
| 3.9 | 42.0% |
| 7.7 | 53.0% |
| 15 | 66.7% |
| 31 | 89.4% |

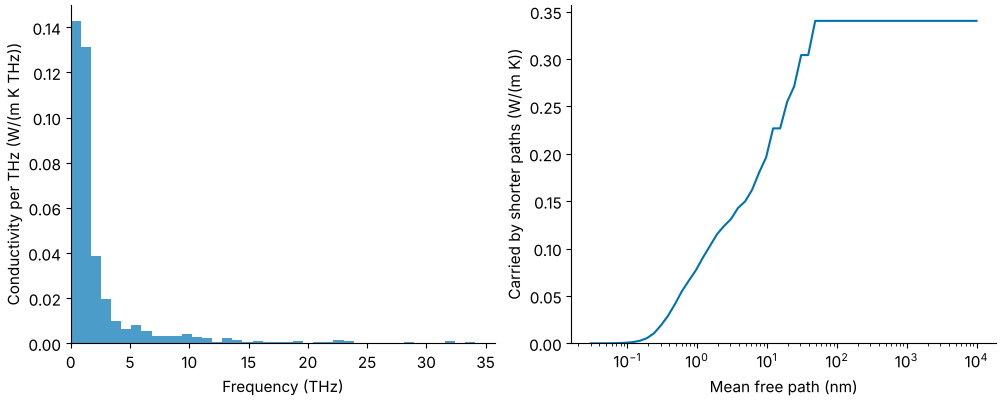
Which phonons of S6 carry the particle part of the conductivity at 300 K, by frequency (left) and accumulated over mean free path (right). Half of it comes from under 1.1 THz, and half from paths shorter than 7.3 nm.

Walls a distance L apart add a rate of about v/L to each mode. This is the mean conductivity with them, taking the terms between branches as unchanged, beside that of an isotopically pure crystal.

| T (K) | Large crystal | L = 10 nm | L = 30 nm | L = 100 nm | L = 1,000 nm | No isotopes |
| --- | --- | --- | --- | --- | --- | --- |
| 100 | 1.16 | 0.495 | 0.681 | 0.889 | 1.11 | 1.17 |
| 300 | 0.724 | 0.591 | 0.647 | 0.691 | 0.720 | 0.727 |
| 600 | 0.724 | 0.676 | 0.700 | 0.715 | 0.723 | 0.725 |

#### Convergence

At 300 K, as means over directions in W/(m K):

| Run | Wave vectors | Range of the constants (Å) | As particles | Between branches | Total |
| --- | --- | --- | --- | --- | --- |
| Main | 75 | 5.18 | 0.340 | 0.384 | 0.724 |
| Coarser mesh | 48 | 5.18 | 0.301 | 0.388 | 0.689 |
| Coarser mesh and shorter range | 48 | 4.25 | 0.281 | 0.392 | 0.673 |

The runs' differences give an error bar on the mean at 300 K. Where the finer mesh gives more, what a mesh misses is taken to go as its spacing.

| Source | Arithmetic | Change (W/(m K)) |
| --- | --- | --- |
| Mesh, carried on to an endless one | (0.724 − 0.689)/(∛(75/48) − 1) | 0.218 |
| Range of the constants | 0.673 − 0.689 | −0.016 |

The root of the sum of their squares is 0.219 W/(m K).

A finite mesh misses the longest sound waves, and relaxation times treat collisions that keep the crystal momentum as if they resisted the flow. Both tend to make the value too low, and leaving out four-phonon scattering and defects makes it too high.

### The polymorph's values

At 300 K the mean is 0.72 ± 0.22 W/(m K). That bar is the mean's alone, and covers the mesh and the range of the third-order constants, but those constants weren't tested against DFT for S6. It doesn't cover the harmonic supercell's size, four-phonon scattering, the shift of frequencies with temperature or defects, which may matter more.

At 300 K S6 conducts 0.668, 0.678 and 0.686 W/(m K) along its conventional axes a, b and c. Half of its particle part comes from mean free paths under 7.3 nm, and grains of 30 nm would bring the mean down to 0.647 W/(m K).

For Sr in S6 51% of the rms force isn't harmonic at 600 K, so that element's motion is rough from there. No separate long-range electric term is added to the phonons, so the splitting of longitudinal from transverse optical modes is missing at Γ and rough near it. The values are for a perfect crystal, and assume that the phase survives at each temperature.





Further known sources of error: the Lorentzian lines, which overstate the terms between branches.

## Powder patterns and thermal motion of polymorph S6

DFT here is VASP in r²SCAN+rVV10.

The phonons here are calculated in the learned interatomic potential that was used for the structure search.

A powder pattern is how a laboratory would recognise the phase. The lines' places follow from the cell by Bragg's law, λ = 2d sin θ, and their strengths from the structure factor F = Σ f·exp(−2π² g·U·g)·exp(2πi g·r), summed over the atoms. Here g is the reciprocal vector of length 1/d, r an atom's place, U its tensor of mean square displacements, and f its scattering strength. For X-rays f starts at the atomic number and falls with sin θ/λ, and for neutrons it's a fixed length, which doesn't grow with the atomic number. Both come from standard tables for neutral, natural atoms. The wavelength is set to λ = 1.5406 Å (copper Kα₁) throughout.

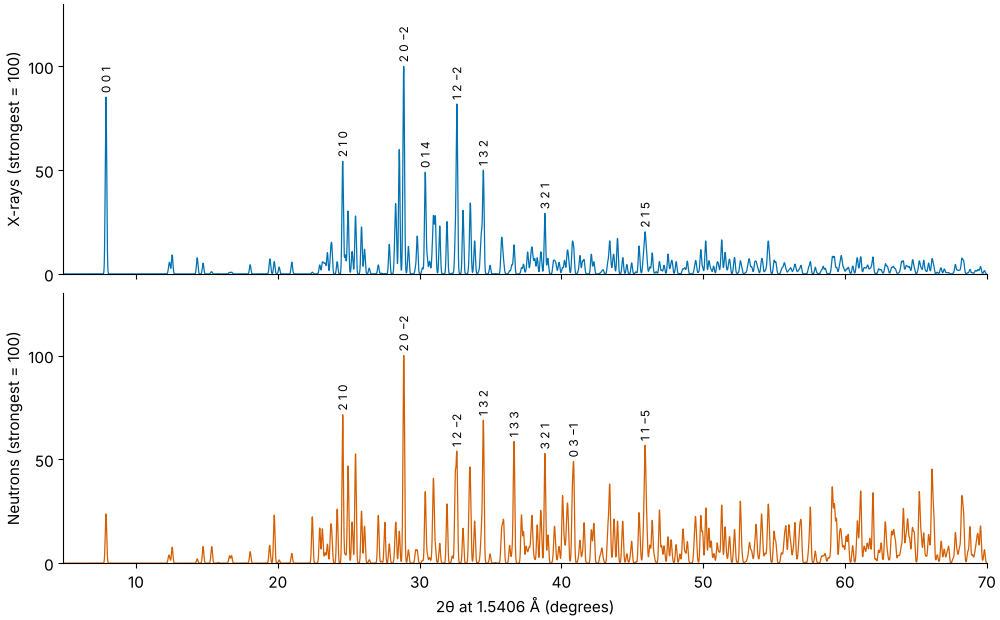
The calculated powder pattern of S6, for X-rays (top) and neutrons (bottom). Lines are given a full width of 0.12°, and some strong peaks are labelled, in the conventional cell of S6, by the reflection that adds the most at their top.

### Polymorph S6

DFT's static cell, in P1, has a = 7.323, b = 7.862 and c = 11.730 Å, with α = 72.6°, β = 89.1° and γ = 73.4°. The thermal strain comes from the learned potential's phonons in twelve strained cells. To first order it is the elastic compliance times Σ E·γ/V, where E is a mode's energy with its zero-point part, γ its Grüneisen tensor and V the volume. At 300 K that gives 0.83%, 0.56% and 0.55% along a, b and c. The cell then has a = 7.383, b = 7.905 and c = 11.794 Å, with α = 72.3°, β = 88.9° and γ = 73.1°, which is 1.6% larger in volume. The fractional coordinates are left as DFT's.

#### Thermal motion

An atom of mass m has U = Σ E·e·e*/(m·ω²), averaged over the mesh's wave vectors and summed over the branches, where E is a mode's energy with its zero-point part and e the atom's part of its eigenvector. These come from the learned potential's harmonic phonons, on a mesh of 8×8×6. A finite mesh misses a little of the longest waves' motion. At 300 K the distinct sites have the following, in Å², with B = 8π²U for the mean.

| Element and Wyckoff letter | x | y | z | Least U | Middle | Greatest | Mean U | B |
| --- | --- | --- | --- | --- | --- | --- | --- | --- |
| O a | 0.5529 | 0.4230 | 0.8270 | 0.0096 | 0.0106 | 0.0248 | 0.0150 | 1.18 |
| O a | 0.4763 | 0.0928 | 0.8929 | 0.0069 | 0.0139 | 0.0228 | 0.0145 | 1.15 |
| O a | 0.4601 | 0.2033 | 0.5147 | 0.0095 | 0.0153 | 0.0224 | 0.0157 | 1.24 |
| O a | 0.0867 | 0.3600 | 0.5241 | 0.0087 | 0.0134 | 0.0221 | 0.0147 | 1.16 |
| O a | 0.3372 | 0.3469 | 0.6850 | 0.0092 | 0.0114 | 0.0239 | 0.0148 | 1.17 |
| O a | 0.2759 | 0.0288 | 0.6810 | 0.0084 | 0.0104 | 0.0190 | 0.0126 | 1.00 |
| O a | 0.0144 | 0.5865 | 0.2725 | 0.0114 | 0.0198 | 0.0321 | 0.0211 | 1.67 |
| O a | 0.2339 | 0.2319 | 0.3011 | 0.0106 | 0.0152 | 0.0195 | 0.0151 | 1.19 |
| O a | 0.1996 | 0.3963 | 0.8799 | 0.0083 | 0.0100 | 0.0190 | 0.0124 | 0.98 |
| O a | 0.9000 | 0.6092 | 0.7058 | 0.0107 | 0.0146 | 0.0196 | 0.0150 | 1.18 |
| O a | 0.2351 | 0.4913 | 0.1128 | 0.0109 | 0.0217 | 0.0247 | 0.0191 | 1.51 |
| O a | 0.8935 | 0.6340 | 0.9235 | 0.0087 | 0.0126 | 0.0183 | 0.0132 | 1.04 |
| O a | 0.2993 | 0.7130 | 0.4141 | 0.0116 | 0.0142 | 0.0240 | 0.0166 | 1.31 |
| O a | 0.6790 | 0.5674 | 0.4027 | 0.0105 | 0.0120 | 0.0306 | 0.0177 | 1.40 |
| O a | 0.4317 | 0.7634 | 0.9732 | 0.0088 | 0.0130 | 0.0225 | 0.0148 | 1.17 |
| O a | 0.2886 | 0.0035 | 0.0920 | 0.0094 | 0.0132 | 0.0274 | 0.0167 | 1.32 |
| O a | 0.5528 | 0.8006 | 0.5246 | 0.0126 | 0.0133 | 0.0344 | 0.0201 | 1.59 |
| O a | 0.6767 | 0.8660 | 0.0906 | 0.0106 | 0.0136 | 0.0161 | 0.0134 | 1.06 |
| O a | 0.9762 | 0.0545 | 0.8146 | 0.0098 | 0.0153 | 0.0347 | 0.0199 | 1.57 |
| O a | 0.1611 | 0.7420 | 0.7799 | 0.0083 | 0.0111 | 0.0225 | 0.0140 | 1.10 |
| O a | 0.8597 | 0.1538 | 0.0876 | 0.0121 | 0.0152 | 0.0290 | 0.0188 | 1.48 |
| O a | 0.6617 | 0.3392 | 0.2261 | 0.0096 | 0.0140 | 0.0294 | 0.0176 | 1.39 |
| O a | 0.9592 | 0.0031 | 0.5898 | 0.0100 | 0.0136 | 0.0296 | 0.0177 | 1.40 |
| O a | 0.8654 | 0.9968 | 0.3224 | 0.0085 | 0.0193 | 0.0418 | 0.0232 | 1.83 |
| Si a | 0.0788 | 0.9685 | 0.7141 | 0.0074 | 0.0084 | 0.0157 | 0.0105 | 0.83 |
| Si a | 0.2832 | 0.2389 | 0.5979 | 0.0078 | 0.0091 | 0.0097 | 0.0089 | 0.70 |
| Si a | 0.3983 | 0.3144 | 0.8233 | 0.0067 | 0.0085 | 0.0104 | 0.0085 | 0.67 |
| Si a | 0.0311 | 0.5937 | 0.8175 | 0.0080 | 0.0087 | 0.0109 | 0.0092 | 0.73 |
| Si a | 0.4708 | 0.9280 | 0.0165 | 0.0073 | 0.0091 | 0.0115 | 0.0093 | 0.73 |
| Cu a | 0.7017 | 0.0916 | 0.5755 | 0.0105 | 0.0150 | 0.0211 | 0.0155 | 1.23 |
| Cu a | 0.7859 | 0.2634 | 0.8113 | 0.0095 | 0.0210 | 0.0244 | 0.0183 | 1.45 |
| Cu a | 0.5479 | 0.5435 | 0.0947 | 0.0090 | 0.0155 | 0.0216 | 0.0154 | 1.21 |
| Cu a | 0.2291 | 0.2586 | 0.0901 | 0.0141 | 0.0203 | 0.0267 | 0.0204 | 1.61 |
| Cu a | 0.6687 | 0.7111 | 0.2430 | 0.0107 | 0.0172 | 0.0199 | 0.0159 | 1.26 |
| Cu a | 0.3103 | 0.8751 | 0.2582 | 0.0121 | 0.0179 | 0.0214 | 0.0171 | 1.35 |
| Cu a | 0.4173 | 0.0328 | 0.4107 | 0.0103 | 0.0186 | 0.0251 | 0.0180 | 1.42 |
| Cu a | 0.8684 | 0.3987 | 0.0134 | 0.0100 | 0.0163 | 0.0221 | 0.0161 | 1.27 |
| Se a | 0.2451 | 0.4634 | 0.2649 | 0.0103 | 0.0122 | 0.0146 | 0.0124 | 0.98 |
| Se a | 0.5086 | 0.6073 | 0.5031 | 0.0090 | 0.0108 | 0.0137 | 0.0112 | 0.88 |
| Se a | 0.7072 | 0.1232 | 0.2017 | 0.0094 | 0.0117 | 0.0158 | 0.0123 | 0.97 |
| Sr a | 0.5687 | 0.7371 | 0.7798 | 0.0094 | 0.0126 | 0.0133 | 0.0118 | 0.93 |
| Sr a | 0.9201 | 0.2694 | 0.3879 | 0.0104 | 0.0117 | 0.0133 | 0.0118 | 0.93 |
| Sr a | 0.9546 | 0.6944 | 0.4917 | 0.0082 | 0.0141 | 0.0202 | 0.0142 | 1.12 |
| Sr a | 0.0122 | 0.8399 | 0.0260 | 0.0122 | 0.0134 | 0.0160 | 0.0139 | 1.10 |

| T (K) | Mean U of O | Mean U of Si | Mean U of Cu | Mean U of Se | Mean U of Sr |
| --- | --- | --- | --- | --- | --- |
| 0 | 0.0040 | 0.0019 | 0.0027 | 0.0018 | 0.0020 |
| 100 | 0.0069 | 0.0038 | 0.0062 | 0.0044 | 0.0047 |
| 200 | 0.0115 | 0.0065 | 0.0116 | 0.0081 | 0.0087 |
| 300 | 0.0164 | 0.0093 | 0.0171 | 0.0119 | 0.0129 |
| 400 | 0.0215 | 0.0122 | 0.0227 | 0.0158 | 0.0171 |
| 600 | 0.0317 | 0.0180 | 0.0339 | 0.0236 | 0.0256 |
| 900 | 0.0472 | 0.0268 | 0.0507 | 0.0354 | 0.0383 |

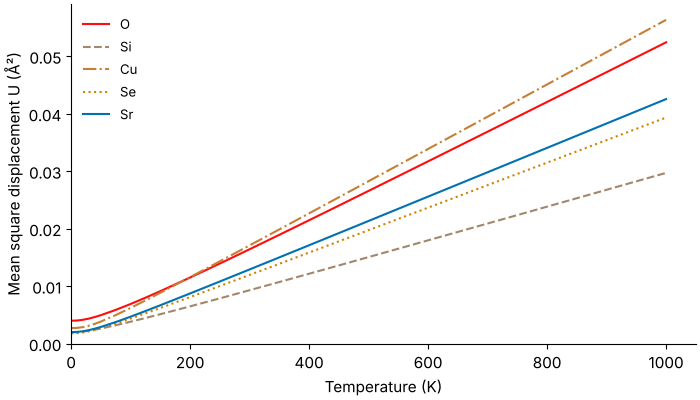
The harmonic mean square displacement along one direction in S6, averaged over directions and over each element's atoms. What remains at 0 K is zero-point motion.

#### The strongest X-ray line, worked through

For 0 0 1, d = 11.2018 Å, so 2θ = 7.89° and sin θ/λ = 0.0446 per Å. Each element's sum is over its atoms in the calculated cell of 44, and holds their phases and thermal factors.

| Element | f (electrons) | Sum, real part | Imaginary part |
| --- | --- | --- | --- |
| O | 7.84 | 0.390 | −1.268 |
| Si | 13.54 | 0.809 | −3.250 |
| Cu | 28.56 | 1.297 | 2.324 |
| Se | 33.42 | −0.793 | 1.927 |
| Sr | 37.04 | −0.587 | −0.120 |

Adding f times each sum gives |F| = 72.4 electrons. The line's strength is |F|² times the number of equivalent reflections, 2, times the Lorentz and polarisation factor (1 + cos²2θ)/(sin²θ·cos θ) = 420.0. Neutrons have the same form without the factor 1 + cos²2θ.

#### Lines

From 2θ = 3.1° to 70°, 484 distinct reflections reach 1% of the strongest for X-rays or for neutrons. These are the 150 strongest. Reflections that overlap are listed apart.

| h k l | d (Å) | 2θ (°) | Equivalents | X-ray F (electrons) | X-ray strength (strongest = 100) | Neutron F (fm) | Neutron strength (strongest = 100) |
| --- | --- | --- | --- | --- | --- | --- | --- |
| 0 0 1 | 11.2018 | 7.89 | 2 | 72.4 | 100.0 | 12.7 | 33.2 |
| 1 0 0 | 7.0451 | 12.55 | 2 | 38.0 | 10.8 | 11.5 | 10.8 |
| 1 1 0 | 6.0074 | 14.73 | 2 | 33.6 | 6.1 | 13.8 | 11.2 |
| −1 1 1 | 4.4913 | 19.75 | 2 | 48.7 | 7.0 | 31.1 | 32.4 |
| −1 1 2 | 3.9596 | 22.44 | 2 | 21.0 | 1.0 | 34.6 | 31.2 |
| 0 1 −2 | 3.8703 | 22.96 | 2 | 48.4 | 5.1 | 30.8 | 23.6 |
| 0 1 3 | 3.8403 | 23.14 | 2 | 52.9 | 5.9 | 30.5 | 22.8 |
| 0 2 1 | 3.7826 | 23.50 | 2 | 76.3 | 12.0 | 23.1 | 12.7 |
| 1 1 −2 | 3.7470 | 23.73 | 2 | 72.0 | 10.5 | 29.8 | 20.7 |
| 0 0 3 | 3.7339 | 23.81 | 2 | 84.4 | 14.3 | 26.4 | 16.2 |
| 1 2 0 | 3.6762 | 24.19 | 2 | 59.7 | 6.9 | 40.1 | 36.3 |
| 2 1 0 | 3.6190 | 24.58 | 2 | 184.4 | 63.7 | 67.6 | 100.0 |
| 1 2 2 | 3.5643 | 24.96 | 2 | 135.8 | 33.4 | 54.7 | 63.5 |
| 2 1 1 | 3.5257 | 25.24 | 2 | 77.0 | 10.5 | 33.3 | 23.1 |
| 1 1 3 | 3.4926 | 25.48 | 2 | 137.4 | 32.8 | 60.1 | 73.6 |
| 2 0 −1 | 3.4365 | 25.91 | 2 | 125.9 | 26.6 | 42.1 | 35.0 |
| 1 0 −3 | 3.4091 | 26.12 | 2 | 92.0 | 14.0 | 35.7 | 24.9 |
| 2 0 1 | 3.2890 | 27.09 | 2 | 57.7 | 5.1 | 42.1 | 32.1 |
| 1 2 −1 | 3.2352 | 27.55 | 2 | 13.2 | 0.3 | 39.5 | 27.5 |
| 1 0 3 | 3.1993 | 27.86 | 2 | 107.9 | 16.8 | 27.5 | 13.0 |
| 2 1 2 | 3.1547 | 28.27 | 2 | 115.7 | 18.7 | 22.2 | 8.3 |
| 0 2 −1 | 3.1476 | 28.33 | 2 | 145.3 | 29.3 | 37.5 | 23.5 |
| 1 −1 2 | 3.1221 | 28.57 | 2 | 135.2 | 24.9 | 16.4 | 4.4 |
| 0 2 3 | 3.1218 | 28.57 | 2 | 182.6 | 45.4 | 32.3 | 17.1 |
| 2 0 −2 | 3.0905 | 28.87 | 2 | 234.5 | 73.3 | 68.4 | 75.3 |
| 1 2 3 | 3.0863 | 28.91 | 2 | 200.1 | 53.3 | 68.7 | 75.7 |
| 2 2 1 | 3.0546 | 29.21 | 2 | 109.3 | 15.5 | 23.8 | 8.9 |
| −1 2 1 | 2.9921 | 29.84 | 2 | 130.5 | 21.2 | 23.3 | 8.2 |
| 0 1 4 | 2.9382 | 30.40 | 2 | 200.6 | 48.1 | 53.1 | 41.2 |
| 2 0 2 | 2.8839 | 30.98 | 2 | 155.2 | 27.6 | 59.4 | 49.6 |
| 1 −2 0 | 2.8726 | 31.11 | 2 | 166.3 | 31.4 | 27.7 | 10.7 |
| 2 −1 0 | 2.8450 | 31.42 | 2 | 156.2 | 27.1 | 31.2 | 13.3 |
| 0 0 4 | 2.8004 | 31.93 | 2 | 166.2 | 29.7 | 54.8 | 39.9 |
| −2 1 2 | 2.7510 | 32.52 | 2 | 132.8 | 18.2 | 59.8 | 45.9 |
| 1 2 −2 | 2.7418 | 32.63 | 2 | 303.6 | 94.4 | 74.1 | 70.2 |
| 2 1 3 | 2.7071 | 33.06 | 2 | 190.0 | 35.9 | 43.4 | 23.5 |
| −1 1 4 | 2.6725 | 33.50 | 2 | 65.8 | 4.2 | 54.1 | 35.6 |
| 2 0 −3 | 2.6663 | 33.58 | 2 | 190.6 | 35.0 | 58.3 | 41.3 |
| 2 −1 1 | 2.6429 | 33.89 | 2 | 124.7 | 14.7 | 42.1 | 21.1 |
| 1 −2 1 | 2.6116 | 34.31 | 2 | 113.7 | 11.9 | 24.3 | 6.9 |
| 1 2 4 | 2.6065 | 34.38 | 2 | 129.4 | 15.3 | 37.9 | 16.7 |
| 1 3 2 | 2.5976 | 34.50 | 2 | 250.0 | 56.7 | 89.4 | 92.1 |
| −2 1 3 | 2.4973 | 35.93 | 2 | 77.3 | 5.0 | 47.7 | 24.4 |
| 2 0 3 | 2.4696 | 36.35 | 2 | 47.9 | 1.9 | 33.8 | 12.0 |
| 1 3 3 | 2.4492 | 36.66 | 2 | 142.7 | 16.2 | 87.8 | 79.5 |
| 3 1 1 | 2.4159 | 37.19 | 2 | 67.0 | 3.5 | 56.6 | 32.1 |
| 2 3 1 | 2.4069 | 37.33 | 2 | 84.7 | 5.5 | 45.6 | 20.8 |
| 0 3 0 | 2.3956 | 37.51 | 2 | 43.4 | 1.4 | 33.0 | 10.8 |
| 3 1 −1 | 2.3891 | 37.62 | 2 | 126.7 | 12.1 | 23.2 | 5.3 |
| 0 1 −4 | 2.3708 | 37.92 | 2 | 129.9 | 12.4 | 53.8 | 28.0 |
| 3 0 0 | 2.3484 | 38.30 | 2 | 112.7 | 9.2 | 52.0 | 25.8 |
| 3 0 −1 | 2.3346 | 38.53 | 2 | 112.6 | 9.0 | 55.2 | 28.7 |
| 2 3 0 | 2.3310 | 38.59 | 2 | 91.3 | 5.9 | 36.2 | 12.3 |
| 3 2 1 | 2.3171 | 38.83 | 2 | 192.7 | 26.0 | 80.9 | 60.7 |
| 1 2 −3 | 2.3159 | 38.86 | 2 | 112.3 | 8.8 | 39.0 | 14.1 |
| 2 0 −4 | 2.2788 | 39.51 | 2 | 84.1 | 4.8 | 49.6 | 22.2 |
| 1 1 5 | 2.2482 | 40.08 | 2 | 69.7 | 3.2 | 59.9 | 31.5 |
| −2 2 2 | 2.2456 | 40.12 | 2 | 16.0 | 0.2 | 40.7 | 14.5 |
| 0 0 5 | 2.2404 | 40.22 | 2 | 106.5 | 7.3 | 36.5 | 11.6 |
| 3 2 2 | 2.2334 | 40.35 | 2 | 41.9 | 1.1 | 40.8 | 14.4 |
| 3 1 −2 | 2.2303 | 40.41 | 2 | 112.4 | 8.1 | 41.9 | 15.2 |
| 3 0 −2 | 2.2274 | 40.46 | 2 | 76.1 | 3.7 | 46.1 | 18.4 |
| −2 1 4 | 2.2114 | 40.77 | 2 | 159.1 | 15.9 | 69.0 | 40.6 |
| 1 2 5 | 2.2068 | 40.86 | 2 | 44.6 | 1.2 | 44.6 | 16.9 |
| 0 3 −1 | 2.2060 | 40.88 | 2 | 124.6 | 9.7 | 69.1 | 40.4 |
| 1 0 −5 | 2.1839 | 41.31 | 2 | 129.7 | 10.3 | 42.6 | 15.1 |
| −1 3 1 | 2.1691 | 41.60 | 2 | 112.7 | 7.6 | 57.3 | 26.9 |
| 2 2 −3 | 2.1444 | 42.10 | 2 | 116.3 | 7.9 | 38.0 | 11.6 |
| 2 1 −4 | 2.1351 | 42.30 | 2 | 102.8 | 6.1 | 53.3 | 22.7 |
| 1 0 5 | 2.0893 | 43.27 | 2 | 103.9 | 5.9 | 51.6 | 20.4 |
| −3 1 1 | 2.0830 | 43.41 | 2 | 120.8 | 8.0 | 67.1 | 34.4 |
| 1 3 −2 | 2.0692 | 43.71 | 2 | 98.3 | 5.2 | 53.0 | 21.1 |
| 3 −1 0 | 2.0581 | 43.96 | 2 | 188.7 | 18.9 | 61.4 | 28.1 |
| 3 3 1 | 2.0417 | 44.33 | 2 | 129.2 | 8.7 | 57.6 | 24.4 |
| 3 3 2 | 2.0147 | 44.96 | 2 | 111.2 | 6.2 | 44.7 | 14.3 |
| 1 3 5 | 1.9939 | 45.45 | 2 | 114.1 | 6.4 | 47.9 | 16.1 |
| 2 2 5 | 1.9925 | 45.49 | 2 | 143.1 | 10.1 | 50.8 | 18.1 |
| −2 2 4 | 1.9798 | 45.79 | 2 | 122.7 | 7.3 | 49.6 | 17.1 |
| 1 1 −5 | 1.9763 | 45.88 | 2 | 53.7 | 1.4 | 57.5 | 22.9 |
| 2 1 5 | 1.9756 | 45.90 | 2 | 143.7 | 9.9 | 51.2 | 18.1 |
| 1 4 2 | 1.9749 | 45.92 | 2 | 79.8 | 3.1 | 47.2 | 15.4 |
| −1 3 4 | 1.9748 | 45.92 | 2 | 120.4 | 7.0 | 50.8 | 17.8 |
| 3 −1 1 | 1.9701 | 46.03 | 2 | 92.6 | 4.1 | 43.8 | 13.2 |
| 0 1 6 | 1.9623 | 46.23 | 2 | 86.7 | 3.6 | 39.5 | 10.7 |
| 1 4 1 | 1.9552 | 46.40 | 2 | 158.6 | 11.8 | 64.6 | 28.3 |
| 0 2 −4 | 1.9352 | 46.91 | 2 | 77.1 | 2.7 | 54.9 | 20.1 |
| 3 3 3 | 1.9290 | 47.07 | 2 | 68.3 | 2.1 | 41.5 | 11.4 |
| 3 0 3 | 1.9226 | 47.24 | 2 | 104.0 | 4.9 | 40.3 | 10.7 |
| 2 4 2 | 1.9120 | 47.52 | 2 | 158.0 | 11.1 | 52.0 | 17.6 |
| 2 −2 2 | 1.9038 | 47.73 | 2 | 100.0 | 4.4 | 47.6 | 14.6 |
| 2 2 −4 | 1.8735 | 48.55 | 2 | 78.4 | 2.6 | 44.1 | 12.2 |
| 1 3 −3 | 1.8420 | 49.44 | 2 | 33.8 | 0.5 | 43.4 | 11.5 |
| 3 −1 2 | 1.8407 | 49.48 | 2 | 60.6 | 1.5 | 46.3 | 13.1 |
| 1 −1 5 | 1.8286 | 49.83 | 2 | 176.1 | 12.4 | 69.7 | 29.2 |
| 3 1 −4 | 1.8241 | 49.96 | 2 | 93.8 | 3.5 | 57.8 | 20.0 |
| −1 3 5 | 1.8169 | 50.17 | 2 | 172.3 | 11.7 | 48.2 | 13.8 |
| −1 2 6 | 1.8157 | 50.20 | 2 | 109.7 | 4.7 | 61.8 | 22.7 |
| 4 2 0 | 1.8095 | 50.39 | 2 | 97.4 | 3.7 | 54.5 | 17.5 |
| −2 2 5 | 1.8035 | 50.57 | 2 | 54.4 | 1.1 | 43.9 | 11.3 |
| 1 −3 2 | 1.7900 | 50.98 | 2 | 118.7 | 5.3 | 46.8 | 12.7 |
| −2 3 3 | 1.7793 | 51.31 | 2 | 185.2 | 12.8 | 74.7 | 32.0 |
| 1 −2 4 | 1.7718 | 51.54 | 2 | 86.7 | 2.8 | 46.3 | 12.2 |
| 4 0 0 | 1.7613 | 51.87 | 2 | 99.6 | 3.6 | 43.7 | 10.7 |
| 4 1 2 | 1.7503 | 52.22 | 2 | 95.1 | 3.2 | 43.8 | 10.7 |
| 3 4 2 | 1.7382 | 52.61 | 2 | 108.1 | 4.1 | 64.7 | 23.0 |
| 2 4 −1 | 1.7379 | 52.62 | 2 | 89.4 | 2.8 | 57.1 | 18.0 |
| 2 0 −6 | 1.7045 | 53.73 | 2 | 119.7 | 4.8 | 63.1 | 21.2 |
| 3 −1 3 | 1.6938 | 54.10 | 2 | 125.2 | 5.2 | 67.2 | 23.7 |
| 0 2 −5 | 1.6801 | 54.58 | 2 | 110.6 | 4.0 | 46.9 | 11.4 |
| 2 −3 1 | 1.6649 | 55.12 | 2 | 136.3 | 5.9 | 50.0 | 12.7 |
| 2 2 −5 | 1.6479 | 55.74 | 2 | 126.6 | 5.0 | 54.3 | 14.8 |
| 1 2 7 | 1.6452 | 55.84 | 2 | 83.5 | 2.1 | 66.2 | 21.9 |
| 1 3 −4 | 1.6399 | 56.03 | 2 | 43.0 | 0.6 | 56.9 | 16.1 |
| 1 −4 0 | 1.6284 | 56.46 | 2 | 68.9 | 1.4 | 52.4 | 13.5 |
| −4 1 1 | 1.6193 | 56.81 | 2 | 65.7 | 1.3 | 59.2 | 17.0 |
| 3 4 −1 | 1.6165 | 56.92 | 2 | 95.5 | 2.7 | 63.4 | 19.5 |
| 0 0 7 | 1.6003 | 57.55 | 2 | 108.9 | 3.4 | 74.8 | 26.7 |
| 2 0 6 | 1.5997 | 57.57 | 2 | 109.2 | 3.4 | 47.5 | 10.8 |
| 3 0 5 | 1.5623 | 59.08 | 2 | 139.3 | 5.3 | 90.1 | 37.1 |
| 0 4 6 | 1.5609 | 59.14 | 2 | 144.4 | 5.6 | 66.5 | 20.2 |
| −1 4 5 | 1.5590 | 59.22 | 2 | 96.1 | 2.5 | 49.2 | 11.0 |
| 2 −3 2 | 1.5583 | 59.25 | 2 | 150.7 | 6.1 | 66.8 | 20.4 |
| 4 −1 1 | 1.5572 | 59.30 | 2 | 70.5 | 1.3 | 51.6 | 12.1 |
| 2 5 3 | 1.5549 | 59.39 | 2 | 78.5 | 1.7 | 67.1 | 20.4 |
| 1 0 7 | 1.5353 | 60.23 | 2 | 114.9 | 3.4 | 64.7 | 18.6 |
| −2 1 7 | 1.5205 | 60.88 | 2 | 173.3 | 7.6 | 75.4 | 24.9 |
| 2 5 4 | 1.5171 | 61.03 | 2 | 112.4 | 3.2 | 65.9 | 18.9 |
| 3 2 −5 | 1.5150 | 61.12 | 2 | 167.0 | 7.0 | 88.4 | 34.0 |
| 2 5 0 | 1.4963 | 61.97 | 2 | 150.7 | 5.5 | 75.9 | 24.5 |
| −2 4 2 | 1.4961 | 61.98 | 2 | 88.8 | 1.9 | 67.9 | 19.6 |
| 1 −3 4 | 1.4773 | 62.85 | 2 | 119.3 | 3.4 | 52.5 | 11.5 |
| −1 4 6 | 1.4647 | 63.46 | 2 | 74.2 | 1.3 | 51.1 | 10.7 |
| 1 −4 2 | 1.4510 | 64.13 | 2 | 92.5 | 1.9 | 68.9 | 19.2 |
| −4 2 1 | 1.4451 | 64.42 | 2 | 105.0 | 2.5 | 68.8 | 19.1 |
| 3 4 6 | 1.4357 | 64.89 | 2 | 100.6 | 2.2 | 59.3 | 14.0 |
| 2 5 −1 | 1.4293 | 65.22 | 2 | 91.9 | 1.8 | 62.7 | 15.6 |
| 1 5 −1 | 1.4286 | 65.26 | 2 | 126.6 | 3.5 | 73.9 | 21.6 |
| −1 2 8 | 1.4263 | 65.37 | 2 | 73.0 | 1.2 | 56.9 | 12.8 |
| 4 1 5 | 1.4231 | 65.54 | 2 | 124.1 | 3.3 | 52.3 | 10.8 |
| 2 −2 5 | 1.4121 | 66.12 | 2 | 128.7 | 3.5 | 94.1 | 34.4 |
| 5 0 −1 | 1.4115 | 66.15 | 2 | 155.1 | 5.1 | 87.7 | 29.9 |
| 3 0 6 | 1.4097 | 66.24 | 2 | 117.7 | 2.9 | 64.7 | 16.2 |
| 2 5 6 | 1.3814 | 67.78 | 2 | 162.1 | 5.3 | 72.6 | 19.7 |
| 5 1 −3 | 1.3737 | 68.22 | 2 | 117.1 | 2.7 | 65.3 | 15.9 |
| −1 5 1 | 1.3731 | 68.25 | 2 | 157.6 | 4.9 | 76.0 | 21.5 |
| 5 3 3 | 1.3711 | 68.37 | 2 | 116.7 | 2.7 | 55.0 | 11.2 |
| 2 4 −4 | 1.3709 | 68.37 | 2 | 122.7 | 3.0 | 55.2 | 11.3 |
| −1 3 8 | 1.3633 | 68.81 | 2 | 95.0 | 1.8 | 62.7 | 14.5 |
| 4 3 −4 | 1.3551 | 69.28 | 2 | 60.4 | 0.7 | 56.8 | 11.7 |
| 2 5 −2 | 1.3504 | 69.56 | 2 | 128.9 | 3.2 | 70.2 | 17.9 |

### Limits

As a test, six supercells were drawn from the harmonic phonons' own distribution of displacements, with zero-point motion. This is the rms force that the harmonic constants miss in them, as a share of the whole, at the first of 100, 300 and 600 K where it passes 40%. The test's supercell is smaller than the phonons', and has harmonic constants of its own. A large share need not shift an element's mean frequency much.

| T (K) | All atoms of S6 | O | Si | Cu | Se | Sr |
| --- | --- | --- | --- | --- | --- | --- |
| 600 | 34% | 35% | 25% | 39% | 36% | 51% |

Texture, absorption, anomalous scattering and diffuse scattering are left out. For Sr in S6 51% of the rms force isn't harmonic at 600 K, so that element's motion is rough from there. No separate long-range electric term is added to the phonons, so the splitting of longitudinal from transverse optical modes is missing at Γ and rough near it.

## Local structure and the atoms' vibrations of polymorph S6

The phonons here are calculated in the learned interatomic potential that was used for the structure search.

Total scattering and X-ray absorption fine structure see distances between atoms, blurred by vibration. Neighbours tend to move together, so the blur is less than their separate motions would give. For two atoms joined by the unit vector d, the mean square relative displacement is σ² = d·U₁·d + d·U₂·d − 2⟨(d·u₁)(d·u₂)⟩, where U is an atom's own mean square displacement and the last term is summed over all the phonons with their phases.

### Polymorph S6

The phonons are the learned potential's, from a supercell of 2640 atoms and a mesh of 8×8×6 wave vectors. Distances are those of its static structure, with no thermal expansion.

#### Near contacts

Each row is a set of contacts that symmetry makes equal, in the first shell of its two elements. Two elements are listed if their shortest distance is within 1.25 times the larger of their nearest-neighbour distances. A shell ends at the widest gap in their distances that begins within 1.35 times the shortest. σ² is in Å². The last column is the share of the two atoms' separate motion at 300 K that their moving together removes.

| Pair | Length (Å) | In the primitive cell | σ² at 20 K | σ² at 100 K | σ² at 200 K | σ² at 300 K | σ² at 450 K | σ² at 600 K | Correlation |
| --- | --- | --- | --- | --- | --- | --- | --- | --- | --- |
| Si–O | 1.578 | 1 | 0.0016 | 0.0016 | 0.0016 | 0.0016 | 0.0017 | 0.0019 | 89% |
| Si–O | 1.588 | 1 | 0.0016 | 0.0017 | 0.0017 | 0.0017 | 0.0018 | 0.0020 | 91% |
| Si–O | 1.598 | 1 | 0.0017 | 0.0017 | 0.0017 | 0.0017 | 0.0019 | 0.0021 | 93% |
| Si–O | 1.605 | 1 | 0.0017 | 0.0017 | 0.0017 | 0.0018 | 0.0019 | 0.0021 | 90% |
| Si–O | 1.611 | 1 | 0.0017 | 0.0017 | 0.0018 | 0.0018 | 0.0020 | 0.0022 | 90% |
| Si–O | 1.613 | 1 | 0.0017 | 0.0017 | 0.0017 | 0.0018 | 0.0020 | 0.0023 | 89% |
| Si–O | 1.614 | 1 | 0.0017 | 0.0017 | 0.0017 | 0.0018 | 0.0020 | 0.0023 | 86% |
| Si–O | 1.617 | 1 | 0.0018 | 0.0018 | 0.0018 | 0.0019 | 0.0020 | 0.0023 | 90% |
| Si–O | 1.618 | 1 | 0.0018 | 0.0018 | 0.0018 | 0.0019 | 0.0020 | 0.0023 | 90% |
| Si–O | 1.618 | 1 | 0.0018 | 0.0018 | 0.0018 | 0.0019 | 0.0021 | 0.0023 | 92% |
| Si–O | 1.624 | 1 | 0.0018 | 0.0018 | 0.0018 | 0.0019 | 0.0021 | 0.0024 | 90% |
| Si–O | 1.624 | 1 | 0.0018 | 0.0018 | 0.0018 | 0.0019 | 0.0021 | 0.0023 | 89% |
| Si–O | 1.629 | 1 | 0.0018 | 0.0018 | 0.0019 | 0.0019 | 0.0021 | 0.0024 | 89% |
| Si–O | 1.636 | 1 | 0.0018 | 0.0018 | 0.0018 | 0.0019 | 0.0022 | 0.0025 | 87% |
| Si–O | 1.642 | 1 | 0.0018 | 0.0019 | 0.0019 | 0.0020 | 0.0022 | 0.0025 | 88% |
| Si–O | 1.644 | 1 | 0.0019 | 0.0019 | 0.0019 | 0.0020 | 0.0022 | 0.0026 | 87% |
| Si–O | 1.646 | 1 | 0.0019 | 0.0019 | 0.0019 | 0.0020 | 0.0022 | 0.0025 | 89% |
| Si–O | 1.650 | 1 | 0.0019 | 0.0019 | 0.0020 | 0.0021 | 0.0023 | 0.0027 | 89% |
| Si–O | 1.661 | 1 | 0.0019 | 0.0019 | 0.0020 | 0.0021 | 0.0023 | 0.0027 | 87% |
| Si–O | 1.661 | 1 | 0.0020 | 0.0020 | 0.0020 | 0.0021 | 0.0024 | 0.0028 | 88% |
| Cu–O | 1.789 | 1 | 0.0020 | 0.0020 | 0.0021 | 0.0023 | 0.0028 | 0.0034 | 90% |
| Cu–O | 1.813 | 1 | 0.0021 | 0.0021 | 0.0023 | 0.0025 | 0.0031 | 0.0038 | 89% |
| Cu–O | 1.823 | 1 | 0.0021 | 0.0021 | 0.0023 | 0.0026 | 0.0033 | 0.0040 | 87% |
| Cu–O | 1.848 | 1 | 0.0023 | 0.0023 | 0.0025 | 0.0029 | 0.0036 | 0.0044 | 87% |
| Cu–O | 1.859 | 1 | 0.0024 | 0.0024 | 0.0026 | 0.0029 | 0.0037 | 0.0045 | 85% |
| Cu–O | 1.865 | 1 | 0.0024 | 0.0025 | 0.0027 | 0.0031 | 0.0039 | 0.0048 | 84% |
| Cu–O | 1.874 | 1 | 0.0025 | 0.0026 | 0.0028 | 0.0033 | 0.0042 | 0.0053 | 85% |
| Cu–O | 1.875 | 1 | 0.0025 | 0.0025 | 0.0029 | 0.0033 | 0.0043 | 0.0053 | 83% |
| Cu–O | 1.884 | 1 | 0.0025 | 0.0026 | 0.0029 | 0.0034 | 0.0044 | 0.0055 | 85% |
| Cu–O | 1.895 | 1 | 0.0027 | 0.0027 | 0.0030 | 0.0035 | 0.0045 | 0.0056 | 85% |
| Cu–O | 1.902 | 1 | 0.0028 | 0.0029 | 0.0032 | 0.0039 | 0.0050 | 0.0064 | 85% |
| Cu–O | 1.906 | 1 | 0.0027 | 0.0028 | 0.0033 | 0.0040 | 0.0052 | 0.0066 | 84% |
| Cu–O | 1.910 | 1 | 0.0028 | 0.0029 | 0.0033 | 0.0039 | 0.0052 | 0.0065 | 85% |
| Cu–O | 1.916 | 1 | 0.0028 | 0.0029 | 0.0034 | 0.0041 | 0.0055 | 0.0069 | 89% |
| Cu–O | 1.922 | 1 | 0.0030 | 0.0030 | 0.0035 | 0.0042 | 0.0055 | 0.0069 | 82% |
| Cu–O | 1.942 | 1 | 0.0032 | 0.0034 | 0.0040 | 0.0050 | 0.0067 | 0.0085 | 88% |
| Cu–O | 2.179 | 1 | 0.0048 | 0.0057 | 0.0081 | 0.0110 | 0.0157 | 0.0206 | 68% |
| Se–O | 1.685 | 1 | 0.0016 | 0.0016 | 0.0016 | 0.0017 | 0.0019 | 0.0022 | 94% |
| Se–O | 1.687 | 1 | 0.0016 | 0.0017 | 0.0017 | 0.0018 | 0.0020 | 0.0023 | 92% |
| Se–O | 1.695 | 1 | 0.0017 | 0.0017 | 0.0017 | 0.0018 | 0.0020 | 0.0024 | 92% |
| Se–O | 1.704 | 1 | 0.0017 | 0.0017 | 0.0018 | 0.0019 | 0.0022 | 0.0025 | 92% |
| Se–O | 1.704 | 1 | 0.0017 | 0.0017 | 0.0018 | 0.0018 | 0.0021 | 0.0025 | 92% |
| Se–O | 1.711 | 1 | 0.0017 | 0.0017 | 0.0018 | 0.0019 | 0.0022 | 0.0026 | 93% |
| Se–O | 1.712 | 1 | 0.0017 | 0.0017 | 0.0018 | 0.0019 | 0.0022 | 0.0026 | 91% |
| Se–O | 1.720 | 1 | 0.0018 | 0.0018 | 0.0018 | 0.0019 | 0.0022 | 0.0026 | 91% |
| Se–O | 1.723 | 1 | 0.0018 | 0.0018 | 0.0019 | 0.0020 | 0.0024 | 0.0028 | 92% |
| Sr–O | 2.393 | 1 | 0.0030 | 0.0033 | 0.0042 | 0.0054 | 0.0075 | 0.0096 | 73% |
| Sr–O | 2.402 | 1 | 0.0031 | 0.0035 | 0.0044 | 0.0056 | 0.0078 | 0.0100 | 74% |
| Sr–O | 2.425 | 1 | 0.0034 | 0.0037 | 0.0048 | 0.0062 | 0.0086 | 0.0111 | 73% |
| Sr–O | 2.436 | 1 | 0.0036 | 0.0040 | 0.0053 | 0.0070 | 0.0098 | 0.0127 | 74% |
| Sr–O | 2.454 | 1 | 0.0038 | 0.0041 | 0.0052 | 0.0068 | 0.0094 | 0.0121 | 78% |
| Sr–O | 2.502 | 1 | 0.0042 | 0.0050 | 0.0071 | 0.0096 | 0.0136 | 0.0177 | 67% |
| Sr–O | 2.510 | 1 | 0.0035 | 0.0041 | 0.0057 | 0.0077 | 0.0108 | 0.0140 | 55% |
| Sr–O | 2.514 | 1 | 0.0041 | 0.0047 | 0.0066 | 0.0089 | 0.0125 | 0.0163 | 67% |
| Sr–O | 2.517 | 1 | 0.0039 | 0.0048 | 0.0070 | 0.0095 | 0.0136 | 0.0177 | 65% |
| Sr–O | 2.542 | 1 | 0.0039 | 0.0045 | 0.0062 | 0.0083 | 0.0117 | 0.0152 | 64% |
| Sr–O | 2.559 | 1 | 0.0040 | 0.0048 | 0.0069 | 0.0093 | 0.0133 | 0.0173 | 63% |
| Sr–O | 2.581 | 1 | 0.0043 | 0.0053 | 0.0078 | 0.0107 | 0.0154 | 0.0201 | 50% |
| Sr–O | 2.589 | 1 | 0.0048 | 0.0060 | 0.0090 | 0.0125 | 0.0180 | 0.0236 | 57% |
| Sr–O | 2.601 | 1 | 0.0050 | 0.0060 | 0.0087 | 0.0119 | 0.0171 | 0.0224 | 53% |
| Sr–O | 2.625 | 1 | 0.0052 | 0.0062 | 0.0089 | 0.0123 | 0.0176 | 0.0231 | 55% |
| Sr–O | 2.656 | 1 | 0.0041 | 0.0050 | 0.0073 | 0.0100 | 0.0143 | 0.0187 | 45% |
| Sr–O | 2.698 | 1 | 0.0055 | 0.0077 | 0.0122 | 0.0172 | 0.0250 | 0.0329 | 48% |
| Sr–O | 2.728 | 1 | 0.0050 | 0.0071 | 0.0112 | 0.0158 | 0.0230 | 0.0303 | 38% |
| Sr–O | 2.732 | 1 | 0.0068 | 0.0090 | 0.0143 | 0.0203 | 0.0296 | 0.0391 | 33% |
| Sr–O | 2.761 | 1 | 0.0055 | 0.0084 | 0.0138 | 0.0196 | 0.0287 | 0.0379 | 31% |
| Sr–O | 2.786 | 1 | 0.0063 | 0.0088 | 0.0142 | 0.0202 | 0.0295 | 0.0390 | 26% |
| Sr–O | 2.843 | 1 | 0.0067 | 0.0114 | 0.0196 | 0.0283 | 0.0417 | 0.0553 | 11% |
| Sr–O | 2.857 | 1 | 0.0080 | 0.0125 | 0.0214 | 0.0309 | 0.0456 | 0.0604 | 32% |
| Sr–O | 2.887 | 1 | 0.0077 | 0.0129 | 0.0222 | 0.0322 | 0.0474 | 0.0629 | 2% |
| Sr–O | 2.961 | 1 | 0.0089 | 0.0163 | 0.0290 | 0.0424 | 0.0628 | 0.0833 | 0% |
| Sr–O | 2.971 | 1 | 0.0053 | 0.0083 | 0.0137 | 0.0196 | 0.0287 | 0.0379 | 11% |
| Sr–O | 3.007 | 1 | 0.0078 | 0.0150 | 0.0266 | 0.0388 | 0.0574 | 0.0762 | 5% |
| Sr–O | 3.054 | 1 | 0.0091 | 0.0194 | 0.0354 | 0.0521 | 0.0773 | 0.1027 | −16% |
| Sr–O | 3.114 | 1 | 0.0083 | 0.0150 | 0.0265 | 0.0386 | 0.0571 | 0.0758 | −7% |
| Sr–O | 3.139 | 1 | 0.0097 | 0.0207 | 0.0380 | 0.0559 | 0.0831 | 0.1104 | −21% |
| Sr–Cu | 2.954 | 1 | 0.0029 | 0.0039 | 0.0064 | 0.0091 | 0.0134 | 0.0177 | 62% |

Where a shell is narrow, a measurement sees its thermal σ² and the static variance of its lengths added together. By kind, and split at any gap of over 0.2 Å, these are:

| Pair | Contacts in the primitive cell | Mean length (Å) | Static variance (Å²) | Thermal σ² at 20 K (Å²) | At 300 K | Range of lengths (Å) | Range of σ² at 300 K |
| --- | --- | --- | --- | --- | --- | --- | --- |
| Si–O | 20 | 1.624 | 0.0005 | 0.0018 | 0.0019 | 1.578 to 1.661 | 0.0016 to 0.0021 |
| Cu–O from 1.79 Å | 16 | 1.876 | 0.0017 | 0.0025 | 0.0034 | 1.789 to 1.942 | 0.0023 to 0.0050 |
| Cu–O from 2.18 Å | 1 | 2.179 | 0.0000 | 0.0048 | 0.0110 | 2.179 to 2.179 | 0.0110 to 0.0110 |
| Se–O | 9 | 1.705 | 0.0002 | 0.0017 | 0.0019 | 1.685 to 1.723 | 0.0017 to 0.0020 |
| Sr–O | 30 | 2.695 | 0.0479 | 0.0055 | 0.0191 | 2.393 to 3.139 | 0.0054 to 0.0559 |
| Sr–Cu | 1 | 2.954 | 0.0000 | 0.0029 | 0.0091 | 2.954 to 2.954 | 0.0091 to 0.0091 |

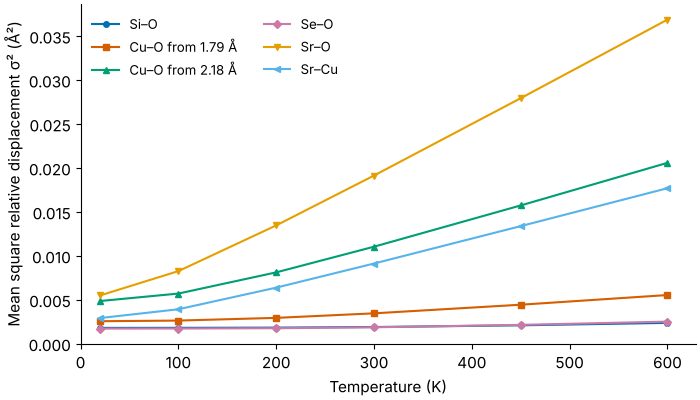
The mean σ² of each kind of near contact in S6. A stiff bond has a small value that rises slowly.

#### Pair distribution

Every pair within 13.5 Å adds a Gaussian of variance σ² at its distance. With ρᵢⱼ(r) the pairs of two elements per Å and per atom, each counted from both of its atoms, ρ the atoms per Å³ and w an element's weight, G(r) = Σ wᵢ·wⱼ·ρᵢⱼ(r)/(⟨w⟩²·r) − 4πr·ρ. Here ρ = 1/14.290. For X-rays w is taken as the atomic number, and for neutrons it is the natural element's scattering length in pymatgen's table. At 300 K, in 1/Å²:

| r (Å) | X-rays | neutrons |
| --- | --- | --- |
| 1.20 | −1.06 | −1.06 |
| 1.30 | −1.14 | −1.14 |
| 1.40 | −1.23 | −1.23 |
| 1.50 | −1.25 | −1.21 |
| 1.60 | 0.35 | 1.37 |
| 1.70 | 1.08 | 1.95 |
| 1.80 | −0.30 | 0.24 |
| 1.90 | −0.09 | 0.61 |
| 2.00 | −1.37 | −1.20 |
| 2.10 | −1.77 | −1.74 |
| 2.20 | −1.82 | −1.78 |
| 2.30 | −1.69 | −1.64 |
| 2.40 | −1.13 | −1.04 |
| 2.50 | −0.57 | 0.02 |
| 2.60 | −0.11 | 1.50 |
| 2.70 | −0.20 | 0.98 |
| 2.80 | −0.38 | −0.28 |
| 2.90 | 0.07 | −0.29 |
| 3.00 | 0.99 | 0.35 |
| 3.10 | 0.95 | 0.49 |
| 3.20 | 0.39 | 0.18 |
| 3.30 | 0.30 | −0.01 |
| 3.40 | 0.62 | 0.05 |
| 3.50 | 1.16 | 0.27 |
| 3.60 | 1.12 | 0.25 |
| 3.70 | 0.61 | 0.03 |
| 3.80 | 0.56 | −0.04 |
| 3.90 | 0.70 | −0.02 |
| 4.00 | 0.64 | 0.05 |
| 4.10 | 0.54 | 0.18 |
| 4.20 | 0.51 | 0.25 |
| 4.30 | 0.38 | 0.14 |
| 4.40 | 0.11 | 0.01 |
| 4.50 | −0.22 | −0.11 |
| 4.60 | −0.41 | −0.03 |
| 4.70 | −0.41 | 0.19 |
| 4.80 | −0.34 | 0.36 |
| 4.90 | −0.36 | 0.34 |
| 5.00 | −0.43 | 0.28 |
| 5.10 | −0.44 | 0.28 |
| 5.20 | −0.38 | 0.22 |
| 5.30 | −0.32 | 0.02 |
| 5.40 | −0.42 | −0.24 |
| 5.50 | −0.75 | −0.49 |
| 5.60 | −0.88 | −0.54 |
| 5.70 | −0.53 | −0.29 |
| 5.80 | −0.10 | −0.06 |
| 5.90 | 0.12 | 0.03 |
| 6.00 | 0.26 | 0.04 |
| 6.10 | 0.39 | 0.00 |
| 6.20 | 0.52 | −0.06 |
| 6.30 | 0.52 | −0.16 |
| 6.40 | 0.24 | −0.31 |
| 6.50 | −0.07 | −0.39 |
| 6.60 | −0.04 | −0.27 |
| 6.70 | 0.19 | −0.06 |
| 6.80 | 0.24 | 0.05 |
| 6.90 | 0.12 | 0.10 |
| 7.00 | 0.03 | 0.13 |
| 7.10 | −0.01 | 0.12 |
| 7.20 | 0.04 | 0.15 |
| 7.30 | 0.17 | 0.18 |
| 7.40 | 0.20 | 0.07 |
| 7.50 | 0.02 | −0.18 |
| 7.60 | −0.22 | −0.32 |
| 7.70 | −0.26 | −0.21 |
| 7.80 | −0.02 | 0.13 |
| 7.90 | 0.25 | 0.45 |
| 8.00 | 0.27 | 0.59 |

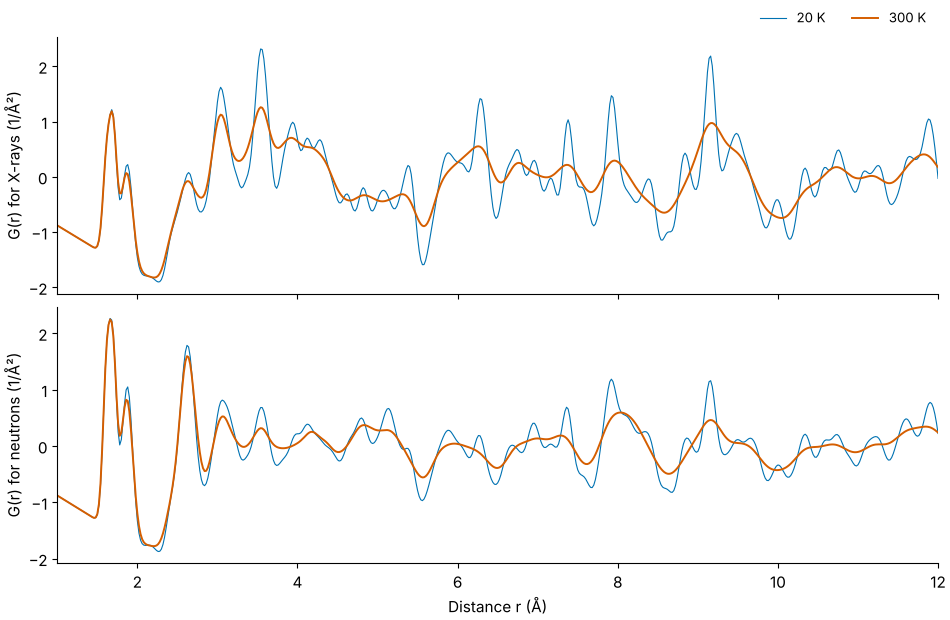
The reduced pair distribution function of S6 at 20 and 300 K, weighted for X-rays and for neutrons. The peaks' widths come from harmonic vibration alone, with no instrument's blur.

#### Kinetic energies and isotopes

An atom's kinetic energy K is half of its share of every mode's energy, and its mean force constant is its mass times its mean square angular frequency. K exceeds the classical 3kT/2 by an amount that, when hot, goes as the force constant over the mass, so among one element's sites the stiffest draws the heavy isotopes most. Modes too soft to count elsewhere are given their classical energy here. For a nominal isotope one unit heavier than the element's mean mass m, whether or not it has one, ln β = (K/kT − 3/2)/(m + 1), to first order in the mass. For the first site below at 300 K that is (59.723/25.852 − 1.5)/(16.00 + 1) = 47.66×10⁻³. Between two phases at equilibrium the difference of their 1000 ln β is the vibrational part of the fractionation, per thousand. In the heaviest elements the nucleus's size matters more.

| Element | Atoms | Nearest neighbour (Å) | K at 20 K (meV) | K at 300 K | K at 600 K | Force constant (N/m) | 1000 ln β at 300 K | At 600 K |
| --- | --- | --- | --- | --- | --- | --- | --- | --- |
| O | 1 | 1.605 | 47.235 | 59.723 | 89.583 | 324 | 47.66 | 13.68 |
| O | 1 | 1.614 | 49.509 | 62.680 | 91.935 | 398 | 54.39 | 16.36 |
| O | 1 | 1.611 | 47.563 | 60.236 | 89.983 | 336 | 48.83 | 14.14 |
| O | 1 | 1.578 | 45.161 | 58.686 | 89.191 | 317 | 45.30 | 13.24 |
| O | 1 | 1.613 | 50.837 | 63.722 | 92.585 | 416 | 56.76 | 17.10 |
| O | 1 | 1.646 | 50.936 | 62.524 | 91.367 | 374 | 54.03 | 15.71 |
| O | 1 | 1.687 | 36.221 | 52.871 | 85.444 | 209 | 32.07 | 8.98 |
| O | 1 | 1.723 | 42.037 | 55.244 | 86.631 | 239 | 37.47 | 10.33 |
| O | 1 | 1.624 | 51.538 | 63.286 | 91.987 | 394 | 55.77 | 16.42 |
| O | 1 | 1.588 | 42.066 | 56.869 | 88.084 | 286 | 41.17 | 11.98 |
| O | 1 | 1.711 | 41.030 | 54.957 | 86.499 | 236 | 36.82 | 10.18 |
| O | 1 | 1.629 | 45.413 | 57.863 | 88.347 | 288 | 43.43 | 12.28 |
| O | 1 | 1.695 | 41.041 | 55.102 | 86.639 | 240 | 37.14 | 10.33 |
| O | 1 | 1.712 | 42.074 | 55.778 | 87.018 | 251 | 38.68 | 10.77 |
| O | 1 | 1.617 | 46.576 | 58.991 | 89.076 | 309 | 46.00 | 13.11 |
| O | 1 | 1.650 | 47.004 | 58.800 | 88.818 | 300 | 45.56 | 12.81 |
| O | 1 | 1.704 | 40.420 | 54.784 | 86.421 | 234 | 36.42 | 10.09 |
| O | 1 | 1.618 | 46.319 | 58.890 | 89.020 | 307 | 45.77 | 13.04 |
| O | 1 | 1.598 | 45.616 | 59.614 | 89.749 | 332 | 47.41 | 13.87 |
| O | 1 | 1.642 | 50.406 | 62.431 | 91.365 | 375 | 53.82 | 15.71 |
| O | 1 | 1.704 | 40.237 | 54.812 | 86.445 | 235 | 36.49 | 10.11 |
| O | 1 | 1.720 | 41.748 | 55.737 | 86.969 | 249 | 38.59 | 10.71 |
| O | 1 | 1.618 | 46.370 | 59.313 | 89.370 | 318 | 46.73 | 13.44 |
| O | 1 | 1.685 | 37.670 | 53.839 | 86.025 | 225 | 34.27 | 9.64 |
| Si | 1 | 1.598 | 55.226 | 65.854 | 93.433 | 758 | 36.01 | 10.56 |
| Si | 1 | 1.578 | 56.053 | 66.501 | 93.914 | 784 | 36.87 | 10.88 |
| Si | 1 | 1.605 | 56.424 | 66.626 | 93.944 | 784 | 37.04 | 10.90 |
| Si | 1 | 1.588 | 54.839 | 65.650 | 93.329 | 753 | 35.74 | 10.49 |
| Si | 1 | 1.617 | 54.129 | 64.925 | 92.816 | 726 | 34.77 | 10.15 |
| Cu | 1 | 1.789 | 16.330 | 42.732 | 79.693 | 222 | 2.37 | 0.64 |
| Cu | 1 | 1.823 | 14.700 | 41.986 | 79.267 | 177 | 1.92 | 0.51 |
| Cu | 1 | 1.865 | 14.988 | 41.825 | 79.166 | 166 | 1.83 | 0.48 |
| Cu | 1 | 1.916 | 13.040 | 41.077 | 78.752 | 122 | 1.38 | 0.36 |
| Cu | 1 | 1.848 | 14.922 | 41.875 | 79.195 | 169 | 1.86 | 0.49 |
| Cu | 1 | 1.884 | 13.843 | 41.368 | 78.911 | 139 | 1.55 | 0.41 |
| Cu | 1 | 1.906 | 13.691 | 41.237 | 78.835 | 131 | 1.47 | 0.38 |
| Cu | 1 | 1.895 | 14.429 | 41.529 | 78.994 | 147 | 1.65 | 0.43 |
| Se | 1 | 1.687 | 23.645 | 46.532 | 81.838 | 558 | 3.75 | 1.04 |
| Se | 1 | 1.695 | 24.450 | 46.668 | 81.907 | 567 | 3.82 | 1.05 |
| Se | 1 | 1.685 | 23.492 | 46.571 | 81.870 | 563 | 3.77 | 1.04 |
| Sr | 1 | 2.393 | 11.467 | 40.144 | 78.252 | 97 | 0.60 | 0.15 |
| Sr | 1 | 2.402 | 13.657 | 40.718 | 78.543 | 138 | 0.85 | 0.22 |
| Sr | 1 | 2.425 | 11.068 | 40.108 | 78.233 | 95 | 0.58 | 0.15 |
| Sr | 1 | 2.514 | 10.500 | 39.914 | 78.133 | 81 | 0.50 | 0.13 |

### Limits

As a test, six supercells were drawn from the harmonic phonons' own distribution of displacements, with zero-point motion. This is the rms force that the harmonic constants miss in them, as a share of the whole, at the first of 100, 300 and 600 K where it passes 40%. The test's supercell is smaller than the phonons', and has harmonic constants of its own. A large share need not shift an element's mean frequency much.

| T (K) | All atoms of S6 | O | Si | Cu | Se | Sr |
| --- | --- | --- | --- | --- | --- | --- |
| 600 | 34% | 35% | 25% | 39% | 36% | 51% |

The motion is harmonic, so the peaks are symmetric. These values have no error bar of their own. For Sr in S6 51% of the rms force isn't harmonic at 600 K, so that element's motion is rough from there. No separate long-range electric term is added to the phonons, so the splitting of longitudinal from transverse optical modes is missing at Γ and rough near it. The Sr–O shell has no clear end, as the next distance after 3.139 Å is 3.315 Å. The list of Sr–Cu contacts stops at a gap after 2.954 Å. The next, at 3.347 Å, is still a close one, so the count doesn't give the coordination number.

## Optical properties of Sr4Cu8Si5Se3O24 in polymorph S6

It is one ordered structure, in space group P1.

#### Set-up

The cell has 44 atoms, and these vectors in Å, which fix the axes x, y and z and all fractional coordinates: a₁ = (7.3210, -0.1560, -0.0478); a₂ = (2.4049, 7.4824, 0.2041); a₃ = (2.2052, 3.5651, 11.2586). The ground state is that of r²SCAN+rVV10 in VASP, at 600 eV on a 3×3×2 mesh, with 310 valence electrons.

```
       N       E                     dE             d eps       ncg     rms          rms(c)
DAV:   1    -0.473860338631E+03   -0.47386E+03   -0.12936E+01  5120   0.269E+01    0.222E+01
DAV:   2    -0.473361180308E+03    0.49916E+00   -0.93890E+00  4504   0.391E+01    0.138E+01
DAV:   3    -0.473166442003E+03    0.19474E+00   -0.33069E+00  4448   0.192E+01    0.837E+00
DAV:   4    -0.473162031513E+03    0.44105E-02   -0.11912E+00  4784   0.149E+01    0.388E+00
DAV:   5    -0.473087086472E+03    0.74945E-01   -0.47994E-01  4736   0.729E+00    0.693E-01
DAV:   6    -0.473100373953E+03   -0.13287E-01   -0.17250E-01  6448   0.227E+00    0.117E+00
DAV:   7    -0.473102296941E+03   -0.19230E-02   -0.29442E-02  5480   0.788E-01    0.910E-01
DAV:   8    -0.473102456199E+03   -0.15926E-03   -0.48305E-03  6816   0.391E-01    0.626E-01
DAV:   9    -0.473102082628E+03    0.37357E-03   -0.24460E-03  6136   0.534E-01    0.367E-01
DAV:  10    -0.473101920595E+03    0.16203E-03   -0.13841E-03  6040   0.377E-01    0.256E-01
DAV:  11    -0.473101955459E+03   -0.34863E-04   -0.59351E-04  5720   0.957E-02    0.217E-01
DAV:  12    -0.473101915196E+03    0.40263E-04   -0.89329E-05  3600   0.101E-01    0.154E-01
DAV:  13    -0.473101897369E+03    0.17826E-04   -0.11314E-04  4592   0.742E-02    0.687E-02
DAV:  14    -0.473101896808E+03    0.56167E-06   -0.35234E-05  3056   0.523E-02
   1 F= -.47310190E+03 E0= -.47310190E+03  d E =-.409287E-27
```

Its density was then held while many empty bands were found on other meshes. ε₂ is the sum of the squared dipoles of all the vertical transitions at each energy, integrated by tetrahedra, and ε₁ follows from it by the Kramers–Kronig relation. This treats electrons and holes as independent, so it has no excitons, no local fields and no transitions that need a phonon. These are the optical run's main settings.

```
ENCUT = 600
NBANDS = 335
ISMEAR = -5
SIGMA = 0.03
METAGGA = R2SCAN
LUSE_VDW = True
BPARAM = 11.95
CPARAM = 0.0093
ICHARG = 11
LOPTICS = True
OMEGAMAX = 120
NEDOS = 12001
CSHIFT = 1e-06
```

#### Convergence

On the 3×3×1 mesh VASP's real part begins with the static tensor:

```
  frequency dependent      REAL DIELECTRIC FUNCTION (independent particle, no local field effects) density-density
     E(ev)        X           Y           Z          XY          YZ          ZX
    0.000000    3.847359    4.050582    3.856569   -0.023670   -0.107815    0.010677
```

On the 4×4×2 mesh VASP's real part begins with the static tensor:

```
  frequency dependent      REAL DIELECTRIC FUNCTION (independent particle, no local field effects) density-density
     E(ev)        X           Y           Z          XY          YZ          ZX
    0.000000    3.798788    4.008668    3.810429   -0.022343   -0.109460    0.001681
```

| Mesh | Distinct points | Bands | Complete to (eV) | Least direct gap (eV) | ε₁(0) along x | Along y | Along z | Mean |
| --- | --- | --- | --- | --- | --- | --- | --- | --- |
| 3×3×1 | 5 | 336 | 22.22 | 1.994 | 3.847 | 4.051 | 3.857 | 3.918 |
| 4×4×2 | 20 | 336 | 22.09 | 1.915 | 3.799 | 4.009 | 3.810 | 3.873 |

A run is complete up to its top band's lowest level, measured from the valence top. VASP rounds the number of bands up to suit its processors, so two meshes can have unlike numbers. The finer mesh is the one used from here on. As a check, the static limit was also summed directly from the dipoles at the mesh's points, as ε = 1 + (8π e²/V) Σ w r²/ΔE, where r² is the squared dipole as a mean over x, y and z, with e² = 14.400 eV Å, V = 615.94 Å³ and w each point's weight with its spins. That gives 3.873, against 3.873 from VASP. Up to 20 eV, where both runs are complete, this sum is 3.664 on the coarser mesh and 3.665 on the finer. The table shows how this sum and the oscillator strengths build up with the transitions' energy.

| Up to (eV) | ε₁(0) so far | Electrons' worth of strength |
| --- | --- | --- |
| 2 | 1.002 | 0.00 |
| 3 | 1.196 | 0.60 |
| 4 | 1.511 | 2.37 |
| 5 | 1.802 | 4.98 |
| 6 | 2.050 | 8.36 |
| 7 | 2.298 | 13.01 |
| 8 | 2.502 | 18.13 |
| 9 | 2.672 | 23.63 |
| 10 | 2.840 | 30.38 |
| 12 | 3.140 | 46.51 |
| 14 | 3.341 | 61.53 |
| 16 | 3.476 | 75.04 |
| 18 | 3.583 | 88.86 |
| 20 | 3.665 | 101.96 |
| 22 | 3.726 | 113.94 |
| 24 | 3.796 | 130.37 |
| 26 | 3.842 | 143.32 |
| 28 | 3.859 | 148.50 |
| 30 | 3.865 | 150.70 |
| all | 3.873 | 155.02 |

A complete set of bands would give about the cell's 310 electrons, so 155 are missing, all in transitions above 22.09 eV. One electron's strength at the energy ΔE adds (4π e² ħ²/mV)/ΔE² = 2.24 eV²/ΔE² to the static permittivity. So the permittivity here is too low, by at most 155 × 2.24/22.09² = 0.71, and by less as far as those transitions lie higher.

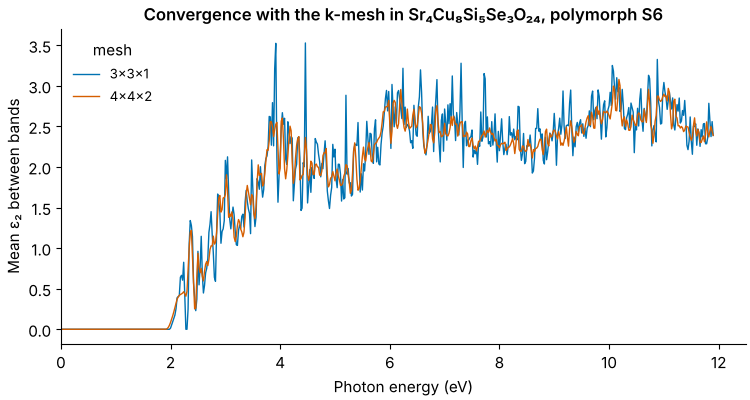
The mean ε₂ of transitions between bands on each k-mesh, as calculated, with no shift and no further smoothing.

#### The gap

The band edges were sought on the finer mesh and in a further run at the held density, at Γ and at the band edges' own points. These are VASP's levels in eV round the gap, where the edges and the least direct gap lie.

```
 k-point     8 :       0.0000    0.5000    0.0000
  band No.  band energies     occupation
    154       3.9216      2.00000
    155       4.2000      2.00000
    156       6.3370      0.00000
    157       6.5724      0.00000
 k-point     1 :       0.0000    0.0000    0.5000
  band No.  band energies     occupation
    154       3.8469      2.00000
    155       4.1890      2.00000
    156       6.1035      0.00000
    157       6.5995      0.00000
```

So r²SCAN+rVV10 has the valence top at (0, 0.5, 0) and the conduction bottom at (0, 0, 0.5), and its gap is 6.1035 − 4.2000 = 1.904 eV. The least direct gap is 1.915 eV, at (0, 0, 0.5).

A semilocal functional tends to make gaps too narrow, so the levels were calculated again in the hybrid HSE06. A gap needs fewer k-points than a spectrum does. It was run at 500 eV on a 2×2×2 mesh, with the band edges' own points added at no weight where the mesh lacks them. r²SCAN was run first with the same settings and no rVV10, to give the starting orbitals and a gap to compare with.

```
 k-point     3 :       0.0000    0.5000    0.0000
  band No.  band energies     occupation
    154       3.9541      2.00000
    155       4.2332      2.00000
    156       6.3795      0.00000
    157       6.6195      0.00000
 k-point     5 :       0.0000    0.0000    0.5000
  band No.  band energies     occupation
    154       3.8800      2.00000
    155       4.2223      2.00000
    156       6.1507      0.00000
    157       6.6484      0.00000
```

Its gap is 6.1507 − 4.2332 = 1.917 eV, and its least direct gap among these few points 1.928 eV. The hybrid then took these settings and cycles.

```
ENCUT = 500
NBANDS = 176
GGA = PE
LHFCALC = True
HFSCREEN = 0.20787
PRECFOCK = Fast
```

```
       N       E                     dE             d eps       ncg     rms          rms(c)
DAV:   1    -0.352967853043E+03   -0.35297E+03   -0.54157E+00  4944   0.154E+01    0.824E+00
DAV:   2    -0.352962826417E+03    0.50266E-02   -0.14671E+00  3808   0.107E+01    0.775E+00
DAV:   3    -0.352954975881E+03    0.78505E-02   -0.32699E-01  5536   0.319E+00    0.809E+00
DAV:   4    -0.352953005779E+03    0.19701E-02   -0.37495E-02  4272   0.950E-01    0.651E+00
DAV:   5    -0.352947264276E+03    0.57415E-02   -0.11171E-02  3744   0.762E-01    0.496E+00
DAV:   6    -0.352944960617E+03    0.23037E-02   -0.39198E-03  3312   0.318E-01    0.381E+00
DAV:   7    -0.352943682093E+03    0.12785E-02   -0.10763E-03  2192   0.173E-01    0.290E+00
DAV:   8    -0.352943002280E+03    0.67981E-03   -0.83222E-04  2096   0.136E-01    0.221E+00
DAV:   9    -0.352942662351E+03    0.33993E-03   -0.60482E-04  2016   0.126E-01
   1 F= -.35294266E+03 E0= -.35294266E+03  d E =-.284732E-24
```

These are its levels at every point that was run.

```
 k-point     1 :       0.0000    0.0000    0.0000
  band No.  band energies     occupation
    154       2.9182      2.00000
    155       3.3278      2.00000
    156       6.5058      0.00000
    157       6.9474      0.00000
 k-point     2 :       0.5000    0.0000    0.0000
  band No.  band energies     occupation
    154       2.9983      2.00000
    155       3.1364      2.00000
    156       6.6205      0.00000
    157       6.8681      0.00000
 k-point     3 :       0.0000    0.5000    0.0000
  band No.  band energies     occupation
    154       3.0043      2.00000
    155       3.3469      2.00000
    156       6.7317      0.00000
    157       6.9869      0.00000
 k-point     4 :       0.5000    0.5000    0.0000
  band No.  band energies     occupation
    154       3.0483      2.00000
    155       3.1441      2.00000
    156       6.7707      0.00000
    157       6.7972      0.00000
 k-point     5 :       0.0000    0.0000    0.5000
  band No.  band energies     occupation
    154       2.9105      2.00000
    155       3.3394      2.00000
    156       6.4502      0.00000
    157       7.0278      0.00000
 k-point     6 :       0.5000    0.0000    0.5000
  band No.  band energies     occupation
    154       3.0243      2.00000
    155       3.1257      2.00000
    156       6.6243      0.00000
    157       6.8584      0.00000
 k-point     7 :       0.0000    0.5000    0.5000
  band No.  band energies     occupation
    154       2.9874      2.00000
    155       3.3406      2.00000
    156       6.6912      0.00000
    157       6.9762      0.00000
 k-point     8 :       0.5000    0.5000    0.5000
  band No.  band energies     occupation
    154       3.0295      2.00000
    155       3.1399      2.00000
    156       6.7648      0.00000
    157       6.7924      0.00000
 k-point     9 :       0.0000    0.3333    0.0000
  band No.  band energies     occupation
    154       2.9682      2.00000
    155       3.3441      2.00000
    156       6.6765      0.00000
    157       6.9798      0.00000
```

The valence top lies at (0, 0.5, 0) and the conduction bottom at (0, 0, 0.5), so the gap is 6.4502 − 3.3469 = 3.103 eV. Among these points the least direct gap is 3.111 eV, at (0, 0, 0.5). At the same settings the hybrid thus changes the gap by +1.186 eV. Those settings, with no rVV10, a lower cutoff and fewer points, take the gap from r²SCAN+rVV10's 1.904 to 1.917 eV, which no error bar here covers. Against the gap of the spectrum's own bands, HSE06's lies 3.1033 − 1.9035 = 1.1998 eV higher. Moving all their empty levels up by that puts their least direct gap at 1.915 + 1.200 = 3.11 eV.

For an error bar both were run again on a 2×2×1 mesh. First r²SCAN, then HSE06:

```
 k-point     3 :       0.0000    0.5000    0.0000
  band No.  band energies     occupation
    154       3.9549      2.00000
    155       4.2340      2.00000
    156       6.3801      0.00000
    157       6.6196      0.00000
 k-point     6 :       0.0000    0.0000    0.5000
  band No.  band energies     occupation
    154       3.8809      2.00000
    155       4.2230      2.00000
    156       6.1513      0.00000
    157       6.6486      0.00000
```

```
 k-point     3 :       0.0000    0.5000    0.0000
  band No.  band energies     occupation
    154       3.0040      2.00000
    155       3.3465      2.00000
    156       6.7317      0.00000
    157       6.9868      0.00000
 k-point     6 :       0.0000    0.0000    0.5000
  band No.  band energies     occupation
    154       2.9110      2.00000
    155       3.3399      2.00000
    156       6.4494      0.00000
    157       7.0268      0.00000
```

Here the gaps are 6.1513 − 4.2340 = 1.917 eV and 6.4494 − 3.3465 = 3.103 eV, so the hybrid's change is +1.186 eV. HSE06's gaps on the two meshes differ by |3.1033 − 3.1029| = 0.0004 eV.

Heavy atoms' orbitals make up part of the band edges, so r²SCAN was also run with spinors and spin–orbit coupling, self-consistently on a 2×2×1 mesh with the band edges' own points added. Without the coupling it gave edges that are already printed above. These are the edges with it, where each level holds one electron.

```
 k-point     3 :       0.0000    0.5000    0.0000
  band No.  band energies     occupation
    307       3.9668      1.00000
    308       3.9668      1.00000
    309       4.2451      1.00000
    310       4.2451      1.00000
    311       6.3777      0.00000
    312       6.3777      0.00000
    313       6.6100      0.00000
    314       6.6100      0.00000
 k-point     6 :       0.0000    0.0000    0.5000
  band No.  band energies     occupation
    307       3.8981      1.00000
    308       3.8981      1.00000
    309       4.2338      1.00000
    310       4.2338      1.00000
    311       6.1499      0.00000
    312       6.1499      0.00000
    313       6.6425      0.00000
    314       6.6425      0.00000
```

The gap goes from 6.1513 − 4.2340 = 1.917 eV to 6.1499 − 4.2451 = 1.905 eV, a change of -0.012 eV. Added to HSE06's gap, that gives 3.09 eV. The spectrum below leaves the coupling out.

#### Which transitions are allowed

A transition's oscillator strength along an axis is f = ΔE |r|² / (ħ²/2m), with r the dipole between its two states, read from VASP's file WAVEDER. It is added up over degenerate levels, for one spin. ħ²/2m is 3.810 eV Å². Here and below, physical constants are CODATA's. V1 is the highest filled band and C1 the lowest empty one. Here a transition counts as allowed if f reaches 0.05 along some axis, as forbidden if it stays under 0.001, and as weak in between. These are the lowest at the points of the further run, among those from at most the 11 highest filled bands to at most the 7 lowest empty ones, with r²SCAN+rVV10's own energies.

At (0, 0, 0.5):

| ΔE (eV) | From | To | r² along x, y, z (Å²) | f along x | f along y | f along z | Kind |
| --- | --- | --- | --- | --- | --- | --- | --- |
| 1.915 | V1 (Cu d 79% and O p 14%) | C1 (O p 27%, Cu d 22% and Se p 19%) | 0.0834, 0.0002, 0.0760 | 0.0419 | 0.0001 | 0.0382 | weak |
| 2.257 | V2 (Cu d 81% and O p 12%) | C1 (O p 27%, Cu d 22% and Se p 19%) | 0.0034, 0.0886, 0.1987 | 0.0020 | 0.0525 | 0.1177 | allowed |
| 2.393 | V3 (Cu d 79% and O p 14%) | C1 (O p 27%, Cu d 22% and Se p 19%) | 0.0054, 0.0559, 0.0504 | 0.0034 | 0.0351 | 0.0316 | weak |
| 2.410 | V1 (Cu d 79% and O p 14%) | C2 (O p 27%, Cu d 25%, Se p 13% and Cu s 10%) | 0.0073, 0.0035, 0.0397 | 0.0046 | 0.0022 | 0.0251 | weak |
| 2.447 | V1 (Cu d 79% and O p 14%) | C3 (O p 25%, Se p 20%, Cu d 16% and O s 11%) | 0.0001, 0.0015, 0.0006 | 0.0001 | 0.0010 | 0.0004 | forbidden |
| 2.490 | V4 (Cu d 83% and O p 10%) | C1 (O p 27%, Cu d 22% and Se p 19%) | 0.0288, 0.0310, 0.0002 | 0.0188 | 0.0203 | 0.0001 | weak |
| 2.537 | V1 (Cu d 79% and O p 14%) | C4 (O p 29%, Cu d 20% and Se p 18%) | 0.0025, 0.0025, 0.0034 | 0.0016 | 0.0017 | 0.0022 | weak |
| 2.587 | V5 (Cu d 80% and O p 11%) | C1 (O p 27%, Cu d 22% and Se p 19%) | 0.0071, 0.0168, 0.0082 | 0.0048 | 0.0114 | 0.0056 | weak |
| 2.729 | V6 (Cu d 89%) | C1 (O p 27%, Cu d 22% and Se p 19%) | 0.0082, 0.0291, 0.0029 | 0.0059 | 0.0209 | 0.0021 | weak |
| 2.745 | V7 (Cu d 86%) | C1 (O p 27%, Cu d 22% and Se p 19%) | 0.0002, 0.0103, 0.0083 | 0.0001 | 0.0075 | 0.0060 | weak |
| 2.753 | V2 (Cu d 81% and O p 12%) | C2 (O p 27%, Cu d 25%, Se p 13% and Cu s 10%) | 0.0000, 0.0325, 0.0327 | 0.0000 | 0.0234 | 0.0236 | weak |
| 2.775 | V8 (Cu d 90%) | C1 (O p 27%, Cu d 22% and Se p 19%) | 0.0089, 0.0008, 0.0009 | 0.0065 | 0.0006 | 0.0007 | weak |

At (0, 0.333, 0):

| ΔE (eV) | From | To | r² along x, y, z (Å²) | f along x | f along y | f along z | Kind |
| --- | --- | --- | --- | --- | --- | --- | --- |
| 2.107 | V1 (Cu d 79% and O p 14%) | C1 (O p 31%, Cu d 25% and Se p 18%) | 0.0573, 0.0646, 0.0244 | 0.0317 | 0.0357 | 0.0135 | weak |
| 2.358 | V1 (Cu d 79% and O p 14%) | C2 (O p 26%, Cu d 23% and Se p 18%) | 0.0120, 0.0016, 0.0014 | 0.0074 | 0.0010 | 0.0008 | weak |
| 2.408 | V2 (Cu d 80% and O p 14%) | C1 (O p 31%, Cu d 25% and Se p 18%) | 0.0017, 0.1341, 0.0384 | 0.0011 | 0.0848 | 0.0243 | allowed |
| 2.474 | V1 (Cu d 79% and O p 14%) | C3 (O p 31%, Cu d 18% and Se p 17%) | 0.0028, 0.0061, 0.0213 | 0.0018 | 0.0039 | 0.0138 | weak |
| 2.550 | V3 (Cu d 80% and O p 14%) | C1 (O p 31%, Cu d 25% and Se p 18%) | 0.0035, 0.0002, 0.0616 | 0.0024 | 0.0001 | 0.0412 | weak |
| 2.604 | V1 (Cu d 79% and O p 14%) | C4 (O p 27%, Se p 24% and Cu d 15%) | 0.0056, 0.0150, 0.0046 | 0.0038 | 0.0102 | 0.0032 | weak |
| 2.659 | V2 (Cu d 80% and O p 14%) | C2 (O p 26%, Cu d 23% and Se p 18%) | 0.0236, 0.0836, 0.0049 | 0.0165 | 0.0584 | 0.0034 | allowed |
| 2.681 | V1 (Cu d 79% and O p 14%) | C5 (O p 29%, Se p 25% and Cu d 11%) | 0.1212, 0.0029, 0.0061 | 0.0853 | 0.0020 | 0.0043 | allowed |
| 2.696 | V4 (Cu d 82% and O p 10%) | C1 (O p 31%, Cu d 25% and Se p 18%) | 0.0562, 0.0118, 0.0057 | 0.0398 | 0.0083 | 0.0040 | weak |
| 2.776 | V2 (Cu d 80% and O p 14%) | C3 (O p 31%, Cu d 18% and Se p 17%) | 0.0026, 0.0183, 0.0120 | 0.0019 | 0.0133 | 0.0088 | weak |
| 2.785 | V5 (Cu d 82% and O p 11%) | C1 (O p 31%, Cu d 25% and Se p 18%) | 0.0144, 0.0047, 0.0241 | 0.0105 | 0.0034 | 0.0176 | weak |
| 2.801 | V3 (Cu d 80% and O p 14%) | C2 (O p 26%, Cu d 23% and Se p 18%) | 0.0103, 0.0106, 0.0206 | 0.0076 | 0.0078 | 0.0151 | weak |

At Γ:

| ΔE (eV) | From | To | r² along x, y, z (Å²) | f along x | f along y | f along z | Kind |
| --- | --- | --- | --- | --- | --- | --- | --- |
| 1.994 | V1 (Cu d 79% and O p 14%) | C1 (O p 30%, Se p 21% and Cu d 18%) | 0.0952, 0.0003, 0.0258 | 0.0498 | 0.0002 | 0.0135 | weak |
| 2.311 | V1 (Cu d 79% and O p 14%) | C2 (Cu d 34%, O p 18%, O s 14% and Cu s 11%) | 0.0115, 0.0003, 0.0013 | 0.0070 | 0.0002 | 0.0008 | weak |
| 2.313 | V2 (Cu d 81% and O p 12%) | C1 (O p 30%, Se p 21% and Cu d 18%) | 0.0024, 0.1480, 0.2381 | 0.0015 | 0.0898 | 0.1445 | allowed |
| 2.457 | V3 (Cu d 78% and O p 15%) | C1 (O p 30%, Se p 21% and Cu d 18%) | 0.0003, 0.0685, 0.0632 | 0.0002 | 0.0442 | 0.0407 | weak |
| 2.492 | V1 (Cu d 79% and O p 14%) | C3 (O p 27%, Se p 23% and Cu d 16%) | 0.0006, 0.0001, 0.0012 | 0.0004 | 0.0001 | 0.0008 | forbidden |
| 2.545 | V4 (Cu d 83% and O p 10%) | C1 (O p 30%, Se p 21% and Cu d 18%) | 0.0276, 0.0139, 0.0005 | 0.0185 | 0.0093 | 0.0003 | weak |
| 2.555 | V1 (Cu d 79% and O p 14%) | C4 (O p 31%, Cu d 21% and Se p 15%) | 0.0014, 0.0010, 0.0028 | 0.0009 | 0.0006 | 0.0019 | weak |
| 2.630 | V2 (Cu d 81% and O p 12%) | C2 (Cu d 34%, O p 18%, O s 14% and Cu s 11%) | 0.0021, 0.0205, 0.0081 | 0.0014 | 0.0142 | 0.0056 | weak |
| 2.659 | V5 (Cu d 81% and O p 12%) | C1 (O p 30%, Se p 21% and Cu d 18%) | 0.0127, 0.0391, 0.0123 | 0.0089 | 0.0273 | 0.0086 | weak |
| 2.700 | V1 (Cu d 79% and O p 14%) | C5 (O p 34% and Se p 29%) | 0.1230, 0.0185, 0.0005 | 0.0871 | 0.0131 | 0.0004 | allowed |
| 2.774 | V3 (Cu d 78% and O p 15%) | C2 (Cu d 34%, O p 18%, O s 14% and Cu s 11%) | 0.0418, 0.0152, 0.0006 | 0.0304 | 0.0111 | 0.0005 | weak |
| 2.797 | V6 (Cu d 89%) | C1 (O p 30%, Se p 21% and Cu d 18%) | 0.0056, 0.0246, 0.0009 | 0.0041 | 0.0181 | 0.0006 | weak |

The lowest transition, at (0, 0, 0.5), goes from Cu d 79% and O p 14% to O p 27%, Cu d 22% and Se p 19%. It is weak, with f = 0.042 along x. The lowest allowed one at the points listed lies 0.342 eV higher, at (0, 0, 0.5).

#### The spectrum

These are rows of VASP's imaginary part, every 0.1 eV and then every 0.5, on the 4×4×2 mesh, from just under the gap, before any shift.

```
  frequency dependent IMAGINARY DIELECTRIC FUNCTION (independent particle, no local field effects) density-density
     E(ev)      X         Y         Z        XY        YZ        ZX
    1.700000    0.000000    0.000000    0.000000    0.000000    0.000000    0.000000
    1.800000    0.000000    0.000000    0.000000    0.000000    0.000000    0.000000
    1.900000    0.000000    0.000000    0.000000    0.000000    0.000000    0.000000
    2.000000    0.113004    0.034347    0.103953    0.015101   -0.021876   -0.094218
    2.100000    0.300797    0.307704    0.361466    0.183407   -0.202464   -0.252677
    2.200000    0.180391    0.545607    0.580557    0.218832   -0.396362   -0.217073
    2.300000    0.053658    0.646298    0.658773    0.130904   -0.571733   -0.108052
    2.400000    0.399062    1.226311    0.980748    0.034656   -0.904702    0.029205
    2.500000    0.861348    1.350338    1.029961    0.435930   -0.532525   -0.167538
    2.600000    0.429593    1.069378    0.299649    0.134655   -0.301824   -0.011939
    2.700000    0.676292    1.150711    0.739517   -0.054764   -0.122124    0.049407
    2.800000    1.267738    1.120495    0.690582    0.046430   -0.178518   -0.040237
    2.900000    1.098518    2.850258    1.314797   -0.012665   -0.512656   -0.246508
    3.000000    1.486183    2.014915    1.413796   -0.092559   -0.396555   -0.375399
    3.100000    1.247042    1.869974    1.010747    0.430287   -0.268462   -0.010690
    3.200000    0.837506    1.689997    0.933899    0.037191   -0.319683   -0.085694
    3.300000    0.965815    1.390178    1.270806   -0.073732   -0.078633   -0.100016
    3.400000    1.640806    2.333566    1.394597    0.060777    0.187842    0.078551
    3.500000    1.868535    1.612916    1.463286    0.019507   -0.257651    0.270041
    3.600000    2.854183    1.861776    1.446126   -0.089696   -0.381871    0.171332
    3.700000    1.788759    2.295414    1.289850    0.333823    0.054831    0.113137
    3.800000    2.524460    2.889723    1.571259    0.163016   -0.130007    0.216072
    3.900000    2.706799    2.680495    2.018959   -0.359496   -0.315056    0.674040
    4.000000    1.663189    2.357692    1.672772   -0.193090   -0.050178    0.226202
    4.100000    2.231306    1.803502    1.522270   -0.366664   -0.011292    0.084285
    4.200000    3.122018    2.487202    1.832963   -0.161660    0.084582   -0.452355
    4.300000    2.225338    2.395556    2.076950    0.239039   -0.480107   -0.414884
    4.400000    2.127173    1.751304    1.690447    0.275689   -0.317432   -0.180643
    4.500000    2.161827    1.827680    1.677863    0.103291   -0.318954   -0.148442
    4.600000    2.084900    1.783698    1.802953    0.391793   -0.459525   -0.164563
    4.700000    2.959837    1.689871    1.406712    0.236267   -0.205681   -0.339673
    4.800000    2.618809    2.236394    1.715652   -0.369883   -0.011323   -0.143684
    4.900000    1.682405    2.031085    1.611707    0.329558   -0.173753    0.004291
    5.000000    1.770658    1.919775    1.731016    0.090676   -0.235212   -0.066539
    5.100000    1.572428    1.905342    1.729098    0.132498    0.074020    0.120839
    5.200000    1.676399    1.892291    2.498112    0.444830    0.232569    0.175964
    5.300000    1.430527    1.982712    1.665432    0.232765   -0.227442    0.085457
    5.400000    1.627471    2.067049    1.768854    0.100196   -0.221658    0.118466
    5.500000    1.852365    2.321394    2.234314    0.064821   -0.508233    0.085214
    5.600000    2.037389    2.298282    2.357129   -0.175711    0.046818    0.170677
    5.700000    2.260164    2.205909    1.978871   -0.501273   -0.059389    0.098737
    5.800000    2.236820    2.453002    2.319694   -0.421369   -0.045356    0.186892
    5.900000    2.684102    2.534872    2.767353   -0.489960   -0.106477    0.385798
    6.000000    2.172399    2.928809    2.448462   -0.185543    0.498382    0.084276
    6.100000    2.393949    3.100452    2.969000   -0.073226    0.165743    0.129556
    6.200000    2.485268    3.178991    3.252930    0.269838    0.208609    0.227134
    6.300000    2.002337    2.414655    3.018400   -0.080726    0.305366    0.039297
    6.400000    2.236784    2.319549    2.921293   -0.095214    0.116495   -0.140321
    6.500000    2.230252    2.312808    2.942150    0.104946    0.062732   -0.121180
    6.600000    2.218983    2.370495    3.022106   -0.095745    0.040436    0.012304
    6.700000    2.159189    2.341799    2.506436   -0.115094    0.014951    0.152796
    6.800000    2.266811    2.252117    2.353461   -0.284894    0.069195    0.185245
    6.900000    2.174902    2.365607    2.656133   -0.254983    0.248514    0.111500
    7.000000    2.567354    2.534041    2.675509   -0.441661    0.135209    0.207020
    7.100000    2.190480    2.354348    2.875437   -0.143740    0.243530    0.097052
    7.200000    2.410078    2.380340    2.820081   -0.240756    0.453854    0.126315
    7.300000    2.570952    2.639765    2.462746   -0.274181    0.512954    0.228651
    7.400000    2.472552    2.397600    2.494309   -0.266665    0.488065    0.234698
    7.500000    2.416278    2.493380    2.230478   -0.315160    0.341749    0.137354
    7.600000    2.231645    2.250842    2.221494   -0.220597    0.282501    0.039188
    7.700000    2.227910    2.175087    2.798861   -0.205544    0.520068    0.212210
    7.800000    2.414368    2.351152    2.477292   -0.073230    0.378803    0.197757
    7.900000    2.119696    2.422900    2.548540   -0.108967    0.185249    0.072195
    8.000000    2.152009    2.319718    2.187590   -0.129305    0.143802    0.133116
    8.100000    2.097427    2.542209    2.330775   -0.262150    0.331978    0.125064
    8.200000    2.202467    2.364403    2.228067   -0.210167    0.055008    0.182729
    8.300000    2.256559    2.355908    2.281899   -0.073020    0.017955    0.110385
    8.400000    2.148299    2.319500    2.086750   -0.232077    0.019513    0.011050
    8.500000    2.109820    2.354007    2.073957   -0.342811    0.050887   -0.002597
    8.600000    2.043569    2.246979    2.004903   -0.150563   -0.004735    0.060305
    8.700000    2.194992    2.365933    2.203391   -0.245102    0.116367    0.028327
    8.800000    1.955011    2.232391    2.187085   -0.197131    0.049501    0.046170
    8.900000    2.005796    2.401272    2.330944   -0.222495    0.169441    0.002638
    9.000000    2.361955    2.476497    2.547758   -0.072567    0.099882    0.085267
    9.100000    2.247346    2.381659    2.530332   -0.120156   -0.017063    0.174480
    9.200000    2.286952    2.340910    2.508361   -0.233017   -0.168081    0.278671
    9.300000    2.448181    2.725667    2.591219   -0.204508   -0.056500    0.143508
    9.400000    2.354697    2.510076    2.467369   -0.064490    0.149696    0.158197
    9.500000    2.452695    2.500079    2.630812   -0.115548    0.066321    0.065757
    9.600000    2.620471    2.471294    2.707986    0.005304    0.058169   -0.070881
    9.700000    2.663617    2.439241    2.740642   -0.273809    0.228699    0.041040
    9.800000    3.003248    2.239631    2.620000   -0.207444    0.110398    0.043611
    9.900000    2.750405    2.819303    2.543098    0.072919    0.025855   -0.073870
   10.000000    2.652317    3.017726    2.235959    0.254433    0.059982   -0.082381
   10.100000    3.039668    3.155886    2.816919    0.166306   -0.040442   -0.329914
   10.200000    3.100623    3.007446    3.076499   -0.045290   -0.102837   -0.455321
   10.300000    2.649888    2.363970    2.383854   -0.087954   -0.136964    0.010691
   10.400000    2.657794    2.334097    2.477823   -0.020590   -0.101187    0.210410
   10.500000    2.735220    2.391373    2.368131    0.022980   -0.000695    0.013497
   10.600000    2.864642    2.452470    2.427306    0.054632    0.103028    0.204400
   10.700000    2.988670    2.389878    2.916861   -0.013328    0.323793    0.200503
   10.800000    2.413151    2.287957    2.116486   -0.088737    0.098381   -0.022980
   10.900000    2.593085    2.898941    3.110860    0.094118    0.332242   -0.021942
   11.000000    2.673519    2.526278    3.513191   -0.135491    0.143569   -0.074358
   11.100000    2.779043    2.766424    3.260100   -0.048132    0.410508   -0.084508
   11.200000    2.630479    2.795477    3.136779   -0.125211    0.300196   -0.058588
   11.300000    2.384182    2.426796    2.521674   -0.127663    0.031883   -0.035336
   11.400000    2.435659    2.425742    2.678361   -0.156072    0.099801   -0.125610
   11.500000    2.283817    2.200740    2.466643    0.023772    0.089153   -0.145309
   11.600000    2.320252    2.399173    2.409210   -0.055800    0.020300   -0.134877
   11.700000    2.269714    2.364799    2.382857   -0.095278    0.005210   -0.073605
   11.800000    2.327256    2.425169    2.487927   -0.077283   -0.039172   -0.024214
   11.900000    2.447117    2.313506    2.437676   -0.131729    0.049576   -0.113995
   12.000000    2.488325    2.397462    2.218473   -0.149288   -0.054649   -0.202082
   12.500000    2.169959    2.083756    2.199587   -0.218970   -0.052813    0.067066
   13.000000    2.109908    2.172138    1.988475    0.002049    0.074318   -0.167475
   13.500000    1.741585    1.846749    1.765541    0.035245    0.002583   -0.084954
   14.000000    1.571797    1.667510    1.665446   -0.001831   -0.011342   -0.083557
   14.500000    1.540070    1.653469    1.472022    0.049211    0.055025   -0.037763
   15.000000    1.682673    1.598336    1.625296    0.068150    0.085991    0.065007
   15.500000    1.434734    1.379478    1.301505    0.071742    0.032730   -0.013077
   16.000000    1.586278    1.536922    1.631307    0.022132    0.071411    0.029271
   16.500000    1.398839    1.538450    1.385685   -0.091343   -0.103995   -0.010796
   17.000000    1.383980    1.432969    1.375519    0.032600   -0.040873    0.011165
   17.500000    1.412256    1.261436    1.465093   -0.023479   -0.002594    0.003737
   18.000000    1.324259    1.340155    1.383746    0.026683   -0.030928    0.027497
   18.500000    1.200344    1.305359    1.296548    0.029393   -0.016441    0.057241
   19.000000    1.287737    1.275378    1.290687    0.027901   -0.000052    0.059548
   19.500000    1.051194    1.157564    1.216366    0.070806   -0.009062    0.009802
   20.000000    1.098838    1.120164    1.114552    0.059306    0.032466    0.019643
   20.500000    1.039143    1.035099    1.006420    0.002189    0.000018    0.077652
   21.000000    1.052299    1.017662    1.007111    0.010017    0.048753    0.050906
   21.500000    0.854390    0.902992    0.863677    0.004382   -0.000518   -0.013235
   22.000000    1.113431    1.040037    1.086220    0.054567   -0.011137   -0.066750
```

Every transition under 30 eV was moved up by the 1.200 eV that brings the gap to HSE06's, with its dipole kept, and ε₁ was found again. That takes the mean static permittivity from 3.87 to 3.44, with principal values from 3.37 to 3.57.

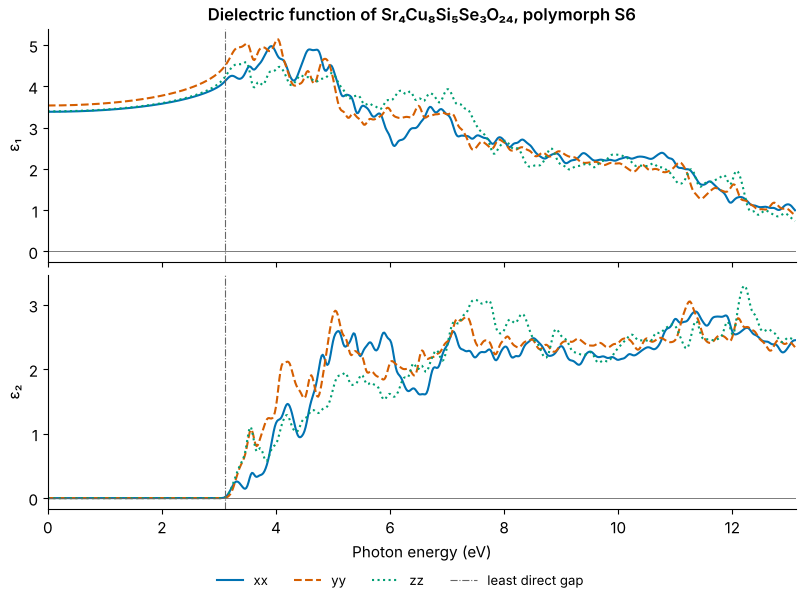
The real (top) and imaginary (bottom) diagonal parts of the dielectric tensor from independent transitions in r²SCAN+rVV10, moved up by 1.20 eV to HSE06's gap, smoothed by 0.05 eV.

The table gives the tensor that results, in the axes above, each value as a mean over 0.02 eV. The complex index is n + ik = √ε, the absorption coefficient is α = 4πk/λ, and the reflectance face on is |(√ε − 1)/(√ε + 1)|². In the table n, k and α are those of the mean of the tensor's diagonal, and R is the mean over its three principal polarisations.

| Energy (eV) | ε₁ xx | ε₁ yy | ε₁ zz | ε₁ xy | ε₁ xz | ε₁ yz | ε₂ xx | ε₂ yy | ε₂ zz | ε₂ xy | ε₂ xz | ε₂ yz | n | k | α (1/µm) | R (%) |
| --- | --- | --- | --- | --- | --- | --- | --- | --- | --- | --- | --- | --- | --- | --- | --- | --- |
| 0.0 | 3.38 | 3.54 | 3.39 | -0.03 | 0.01 | -0.07 | 0.00 | 0.00 | 0.00 | 0.00 | 0.00 | 0.00 | 1.854 | 0.000 | 0.00 | 9.0 |
| 0.5 | 3.40 | 3.55 | 3.41 | -0.03 | 0.01 | -0.07 | 0.00 | 0.00 | 0.00 | 0.00 | 0.00 | 0.00 | 1.857 | 0.000 | 0.00 | 9.0 |
| 1.0 | 3.43 | 3.59 | 3.44 | -0.02 | 0.00 | -0.08 | 0.00 | 0.00 | 0.00 | 0.00 | 0.00 | 0.00 | 1.867 | 0.000 | 0.00 | 9.1 |
| 1.5 | 3.49 | 3.66 | 3.50 | -0.02 | 0.00 | -0.09 | 0.00 | 0.00 | 0.00 | 0.00 | 0.00 | 0.00 | 1.884 | 0.000 | 0.00 | 9.4 |
| 2.0 | 3.58 | 3.78 | 3.59 | -0.02 | 0.00 | -0.10 | 0.00 | 0.00 | 0.00 | 0.00 | 0.00 | 0.00 | 1.910 | 0.000 | 0.00 | 9.8 |
| 2.2 | 3.63 | 3.84 | 3.65 | -0.02 | 0.00 | -0.12 | 0.00 | 0.00 | 0.00 | 0.00 | 0.00 | 0.00 | 1.925 | 0.000 | 0.00 | 10.0 |
| 2.3 | 3.66 | 3.88 | 3.68 | -0.01 | -0.01 | -0.12 | 0.00 | 0.00 | 0.00 | 0.00 | 0.00 | 0.00 | 1.933 | 0.000 | 0.00 | 10.1 |
| 2.4 | 3.69 | 3.92 | 3.71 | -0.01 | -0.01 | -0.13 | 0.00 | 0.00 | 0.00 | 0.00 | 0.00 | 0.00 | 1.943 | 0.000 | 0.00 | 10.3 |
| 2.5 | 3.73 | 3.96 | 3.75 | -0.01 | -0.01 | -0.14 | 0.00 | 0.00 | 0.00 | 0.00 | 0.00 | 0.00 | 1.953 | 0.000 | 0.00 | 10.4 |
| 2.6 | 3.77 | 4.02 | 3.79 | -0.01 | -0.01 | -0.15 | 0.00 | 0.00 | 0.00 | 0.00 | 0.00 | 0.00 | 1.964 | 0.000 | 0.00 | 10.6 |
| 2.7 | 3.81 | 4.08 | 3.85 | 0.00 | -0.02 | -0.17 | 0.00 | 0.00 | 0.00 | 0.00 | 0.00 | 0.00 | 1.978 | 0.000 | 0.00 | 10.8 |
| 2.8 | 3.86 | 4.15 | 3.90 | 0.00 | -0.03 | -0.19 | 0.00 | 0.00 | 0.00 | 0.00 | 0.00 | 0.00 | 1.993 | 0.000 | 0.00 | 11.0 |
| 2.9 | 3.92 | 4.23 | 3.98 | 0.01 | -0.04 | -0.21 | 0.00 | 0.00 | 0.00 | 0.00 | 0.00 | 0.00 | 2.011 | 0.000 | 0.00 | 11.3 |
| 3.0 | 4.00 | 4.33 | 4.07 | 0.02 | -0.05 | -0.25 | 0.00 | 0.00 | 0.00 | 0.00 | 0.00 | 0.00 | 2.033 | 0.000 | 0.00 | 11.6 |
| 3.1 | 4.10 | 4.47 | 4.20 | 0.05 | -0.09 | -0.30 | 0.00 | 0.00 | 0.00 | 0.00 | 0.00 | 0.00 | 2.064 | 0.000 | 0.00 | 12.0 |
| 3.2 | 4.28 | 4.70 | 4.43 | 0.11 | -0.18 | -0.41 | 0.11 | 0.04 | 0.10 | 0.02 | -0.09 | -0.02 | 2.115 | 0.020 | 0.65 | 12.8 |
| 3.3 | 4.22 | 4.97 | 4.56 | 0.15 | -0.08 | -0.55 | 0.30 | 0.31 | 0.36 | 0.18 | -0.25 | -0.20 | 2.142 | 0.076 | 2.53 | 13.2 |
| 3.4 | 4.17 | 4.93 | 4.53 | -0.04 | 0.07 | -0.48 | 0.18 | 0.55 | 0.58 | 0.22 | -0.22 | -0.40 | 2.134 | 0.102 | 3.52 | 13.2 |
| 3.5 | 4.42 | 5.18 | 4.92 | -0.12 | 0.15 | -0.70 | 0.05 | 0.67 | 0.69 | 0.13 | -0.11 | -0.59 | 2.202 | 0.107 | 3.79 | 14.2 |
| 3.6 | 4.04 | 4.27 | 3.62 | -0.11 | 0.17 | 0.49 | 0.44 | 1.23 | 0.99 | 0.03 | 0.03 | -0.91 | 2.006 | 0.221 | 8.07 | 12.2 |
| 3.7 | 4.48 | 5.01 | 4.30 | 0.03 | 0.14 | 0.09 | 0.68 | 1.18 | 0.94 | 0.36 | -0.14 | -0.46 | 2.155 | 0.217 | 8.13 | 13.9 |
| 3.8 | 4.78 | 5.05 | 3.95 | -0.12 | 0.10 | 0.12 | 0.42 | 1.07 | 0.31 | 0.13 | -0.01 | -0.30 | 2.148 | 0.139 | 5.35 | 13.5 |
| 3.9 | 5.08 | 4.80 | 4.47 | -0.27 | 0.02 | 0.12 | 0.68 | 1.15 | 0.75 | -0.05 | 0.04 | -0.13 | 2.196 | 0.196 | 7.74 | 14.3 |
| 4.0 | 4.83 | 4.99 | 4.30 | -0.24 | -0.09 | 0.10 | 1.27 | 1.17 | 0.70 | 0.06 | -0.05 | -0.19 | 2.183 | 0.240 | 9.74 | 14.3 |
| 4.1 | 4.68 | 4.57 | 4.38 | -0.06 | -0.11 | -0.09 | 1.10 | 2.57 | 1.28 | -0.06 | -0.25 | -0.47 | 2.165 | 0.380 | 15.80 | 15.0 |
| 4.2 | 4.48 | 4.63 | 4.22 | 0.09 | 0.22 | 0.18 | 1.50 | 2.05 | 1.43 | -0.10 | -0.37 | -0.40 | 2.143 | 0.388 | 16.50 | 14.7 |
| 4.3 | 4.12 | 4.04 | 4.15 | -0.16 | 0.14 | -0.03 | 1.26 | 1.89 | 1.02 | 0.40 | -0.01 | -0.28 | 2.054 | 0.339 | 14.76 | 13.2 |
| 4.4 | 4.39 | 4.19 | 4.37 | -0.23 | 0.25 | 0.21 | 0.84 | 1.67 | 0.93 | 0.04 | -0.08 | -0.31 | 2.096 | 0.274 | 12.22 | 13.4 |
| 4.5 | 4.68 | 4.12 | 4.13 | -0.13 | 0.34 | 0.37 | 0.96 | 1.38 | 1.26 | -0.08 | -0.09 | -0.07 | 2.095 | 0.286 | 13.05 | 13.3 |
| 4.6 | 4.86 | 4.31 | 4.22 | 0.08 | 0.22 | -0.09 | 1.64 | 2.27 | 1.41 | 0.05 | 0.07 | 0.17 | 2.152 | 0.412 | 19.19 | 14.9 |
| 4.7 | 4.81 | 3.91 | 3.98 | -0.07 | 0.12 | -0.03 | 1.85 | 1.61 | 1.45 | 0.03 | 0.26 | -0.26 | 2.094 | 0.390 | 18.60 | 13.9 |
| 4.8 | 4.68 | 4.64 | 4.21 | 0.00 | 0.18 | 0.16 | 2.74 | 1.88 | 1.45 | -0.05 | 0.17 | -0.37 | 2.174 | 0.466 | 22.65 | 15.6 |
| 4.9 | 4.35 | 4.75 | 4.28 | -0.19 | 0.18 | 0.27 | 1.79 | 2.30 | 1.29 | 0.33 | 0.13 | 0.06 | 2.152 | 0.417 | 20.72 | 14.9 |
| 5.0 | 4.61 | 4.25 | 4.46 | -0.37 | 0.41 | -0.07 | 2.52 | 2.87 | 1.58 | 0.16 | 0.22 | -0.12 | 2.174 | 0.534 | 27.08 | 16.2 |
| 5.1 | 4.31 | 3.41 | 4.06 | -0.58 | 0.04 | 0.11 | 2.71 | 2.70 | 1.99 | -0.37 | 0.67 | -0.30 | 2.069 | 0.596 | 30.78 | 15.4 |
| 5.2 | 4.06 | 3.76 | 4.14 | -0.18 | -0.47 | -0.17 | 1.81 | 2.41 | 1.76 | -0.22 | 0.28 | -0.09 | 2.054 | 0.485 | 25.54 | 14.2 |
| 5.3 | 3.72 | 3.18 | 3.77 | 0.08 | -0.36 | 0.26 | 2.23 | 1.81 | 1.52 | -0.37 | 0.07 | -0.01 | 1.945 | 0.477 | 25.61 | 12.7 |
| 5.4 | 2.96 | 3.14 | 3.67 | 0.29 | -0.24 | -0.11 | 3.06 | 2.48 | 1.79 | -0.15 | -0.42 | 0.07 | 1.915 | 0.638 | 34.91 | 14.2 |
| 5.5 | 3.79 | 3.33 | 3.68 | 0.24 | -0.20 | -0.22 | 2.25 | 2.44 | 2.11 | 0.23 | -0.43 | -0.49 | 1.982 | 0.572 | 31.89 | 14.0 |
| 5.6 | 3.48 | 3.24 | 3.65 | 0.21 | 0.05 | 0.05 | 2.23 | 1.78 | 1.68 | 0.22 | -0.14 | -0.31 | 1.924 | 0.493 | 27.99 | 12.5 |
| 5.7 | 3.07 | 3.05 | 3.32 | 0.03 | -0.08 | 0.21 | 2.18 | 1.84 | 1.69 | 0.10 | -0.15 | -0.33 | 1.847 | 0.515 | 29.75 | 11.9 |
| 5.8 | 3.31 | 3.26 | 3.34 | -0.14 | 0.22 | 0.15 | 2.12 | 1.80 | 1.80 | 0.38 | -0.16 | -0.45 | 1.886 | 0.506 | 29.76 | 12.4 |
| 5.9 | 2.95 | 3.33 | 3.59 | -0.31 | 0.36 | 0.43 | 2.89 | 1.69 | 1.40 | 0.21 | -0.32 | -0.20 | 1.889 | 0.528 | 31.58 | 13.0 |
| 6.0 | 3.04 | 3.46 | 3.51 | -0.17 | -0.04 | 0.47 | 2.59 | 2.21 | 1.72 | -0.34 | -0.15 | -0.02 | 1.913 | 0.569 | 34.57 | 13.2 |
| 6.1 | 2.59 | 3.39 | 3.80 | 0.08 | 0.28 | 0.16 | 1.68 | 2.06 | 1.61 | 0.31 | 0.02 | -0.17 | 1.867 | 0.478 | 29.52 | 11.7 |
| 6.2 | 2.68 | 3.24 | 3.97 | -0.22 | 0.25 | 0.24 | 1.79 | 1.95 | 1.76 | 0.10 | -0.08 | -0.27 | 1.880 | 0.487 | 30.59 | 12.0 |
| 6.3 | 2.82 | 3.32 | 3.66 | 0.00 | 0.21 | 0.40 | 1.60 | 1.96 | 1.76 | 0.14 | 0.11 | 0.05 | 1.870 | 0.474 | 30.28 | 11.6 |
| 6.4 | 3.05 | 3.22 | 3.89 | -0.14 | 0.33 | 0.41 | 1.71 | 1.89 | 2.49 | 0.45 | 0.17 | 0.22 | 1.915 | 0.530 | 34.35 | 12.7 |
| 6.5 | 3.01 | 3.75 | 3.93 | -0.31 | 0.19 | 0.15 | 1.45 | 1.99 | 1.70 | 0.24 | 0.09 | -0.22 | 1.939 | 0.442 | 29.15 | 12.2 |
| 6.6 | 3.10 | 2.92 | 3.41 | -0.39 | 0.17 | 0.17 | 1.65 | 2.10 | 1.79 | 0.11 | 0.12 | -0.21 | 1.843 | 0.502 | 33.57 | 11.7 |
| 6.7 | 3.75 | 3.29 | 3.92 | -0.64 | 0.18 | 0.34 | 1.85 | 2.31 | 2.23 | 0.06 | 0.10 | -0.49 | 1.985 | 0.537 | 36.45 | 14.0 |
| 6.8 | 3.24 | 3.44 | 3.85 | -0.57 | -0.01 | 0.53 | 2.05 | 2.30 | 2.37 | -0.17 | 0.17 | 0.04 | 1.959 | 0.572 | 39.44 | 13.7 |
| 6.9 | 3.63 | 3.52 | 3.56 | -0.45 | 0.09 | 0.23 | 2.25 | 2.22 | 1.99 | -0.49 | 0.10 | -0.05 | 1.967 | 0.547 | 38.25 | 13.5 |
| 7.0 | 3.28 | 3.26 | 4.00 | -0.27 | 0.15 | 0.35 | 2.26 | 2.46 | 2.35 | -0.42 | 0.18 | -0.04 | 1.967 | 0.598 | 42.46 | 14.1 |
| 7.1 | 3.10 | 3.43 | 3.70 | -0.06 | 0.03 | 0.44 | 2.69 | 2.56 | 2.80 | -0.50 | 0.37 | -0.13 | 1.968 | 0.682 | 49.07 | 15.2 |
| 7.2 | 2.60 | 2.68 | 3.38 | 0.22 | -0.12 | 0.27 | 2.19 | 2.91 | 2.50 | -0.18 | 0.09 | 0.47 | 1.835 | 0.690 | 50.39 | 13.8 |
| 7.3 | 2.67 | 2.77 | 3.26 | 0.20 | -0.01 | 0.24 | 2.38 | 3.04 | 2.95 | -0.06 | 0.13 | 0.15 | 1.861 | 0.750 | 55.49 | 14.9 |
| 7.4 | 2.81 | 2.47 | 3.47 | -0.18 | -0.11 | 0.03 | 2.49 | 3.14 | 3.24 | 0.24 | 0.21 | 0.16 | 1.880 | 0.786 | 58.91 | 15.7 |
| 7.5 | 2.94 | 2.57 | 3.24 | -0.02 | -0.04 | 0.35 | 2.03 | 2.44 | 3.07 | -0.08 | 0.03 | 0.29 | 1.840 | 0.683 | 51.90 | 13.7 |
| 7.6 | 2.81 | 2.80 | 2.97 | -0.34 | 0.01 | 0.21 | 2.24 | 2.33 | 2.94 | -0.08 | -0.11 | 0.12 | 1.825 | 0.686 | 52.81 | 13.6 |
| 7.7 | 2.86 | 2.61 | 2.86 | -0.03 | 0.03 | 0.21 | 2.23 | 2.35 | 2.96 | 0.09 | -0.12 | 0.06 | 1.805 | 0.695 | 54.28 | 13.6 |
| 7.8 | 2.43 | 2.30 | 2.22 | -0.31 | 0.16 | 0.39 | 2.22 | 2.37 | 3.02 | -0.09 | 0.00 | 0.04 | 1.695 | 0.748 | 59.15 | 13.4 |
| 7.9 | 2.87 | 2.84 | 2.58 | -0.26 | 0.24 | 0.19 | 2.17 | 2.35 | 2.52 | -0.11 | 0.16 | 0.03 | 1.787 | 0.656 | 52.54 | 12.8 |
| 8.0 | 2.74 | 2.66 | 2.73 | -0.14 | 0.09 | 0.48 | 2.26 | 2.26 | 2.37 | -0.28 | 0.20 | 0.07 | 1.770 | 0.649 | 52.66 | 12.5 |
| 8.1 | 2.39 | 2.34 | 2.57 | -0.23 | -0.08 | 0.25 | 2.19 | 2.39 | 2.69 | -0.25 | 0.11 | 0.24 | 1.712 | 0.707 | 58.07 | 12.8 |
| 8.2 | 2.65 | 2.46 | 2.48 | -0.14 | -0.04 | 0.27 | 2.50 | 2.47 | 2.65 | -0.41 | 0.19 | 0.15 | 1.749 | 0.725 | 60.29 | 13.4 |
| 8.3 | 2.86 | 2.61 | 2.41 | -0.14 | 0.10 | 0.44 | 2.20 | 2.35 | 2.90 | -0.14 | 0.10 | 0.25 | 1.767 | 0.703 | 59.16 | 13.3 |
| 8.4 | 2.61 | 2.42 | 2.04 | -0.09 | 0.06 | 0.24 | 2.40 | 2.38 | 2.79 | -0.24 | 0.12 | 0.45 | 1.705 | 0.741 | 63.05 | 13.3 |
| 8.5 | 2.53 | 2.41 | 2.03 | -0.21 | -0.04 | 0.08 | 2.58 | 2.63 | 2.46 | -0.27 | 0.24 | 0.51 | 1.700 | 0.752 | 64.76 | 13.4 |
| 8.6 | 2.36 | 2.33 | 2.10 | -0.09 | 0.03 | 0.03 | 2.45 | 2.37 | 2.47 | -0.27 | 0.24 | 0.48 | 1.671 | 0.727 | 63.36 | 12.7 |
| 8.7 | 2.20 | 2.42 | 2.18 | -0.05 | -0.07 | 0.02 | 2.40 | 2.46 | 2.21 | -0.31 | 0.15 | 0.33 | 1.663 | 0.708 | 62.46 | 12.4 |
| 8.8 | 2.40 | 2.25 | 2.59 | 0.03 | -0.01 | 0.11 | 2.24 | 2.27 | 2.23 | -0.22 | 0.04 | 0.30 | 1.690 | 0.665 | 59.29 | 11.9 |
| 8.9 | 2.44 | 2.37 | 2.31 | 0.12 | -0.01 | -0.10 | 2.23 | 2.19 | 2.79 | -0.20 | 0.22 | 0.51 | 1.696 | 0.708 | 63.91 | 12.8 |
| 9.0 | 2.33 | 2.43 | 2.08 | -0.01 | 0.00 | -0.15 | 2.41 | 2.37 | 2.50 | -0.07 | 0.19 | 0.39 | 1.674 | 0.724 | 66.09 | 12.8 |
| 9.1 | 2.07 | 2.32 | 2.00 | -0.03 | -0.07 | -0.24 | 2.12 | 2.42 | 2.54 | -0.11 | 0.09 | 0.19 | 1.629 | 0.725 | 66.88 | 12.5 |
| 9.2 | 2.25 | 2.27 | 2.05 | -0.02 | -0.04 | -0.08 | 2.16 | 2.34 | 2.21 | -0.14 | 0.14 | 0.15 | 1.631 | 0.686 | 63.97 | 11.8 |
| 9.3 | 2.23 | 2.19 | 2.02 | -0.04 | -0.07 | -0.22 | 2.07 | 2.53 | 2.31 | -0.26 | 0.13 | 0.32 | 1.627 | 0.708 | 66.74 | 12.2 |
| 9.4 | 2.48 | 2.15 | 2.12 | 0.00 | -0.12 | -0.18 | 2.20 | 2.38 | 2.23 | -0.21 | 0.19 | 0.06 | 1.650 | 0.689 | 65.61 | 12.1 |
| 9.5 | 2.40 | 2.26 | 2.26 | 0.00 | -0.20 | -0.17 | 2.24 | 2.34 | 2.25 | -0.08 | 0.10 | 0.01 | 1.666 | 0.683 | 65.80 | 12.1 |
| 9.6 | 2.24 | 2.23 | 2.04 | -0.12 | -0.16 | -0.06 | 2.16 | 2.34 | 2.09 | -0.24 | 0.01 | 0.02 | 1.621 | 0.677 | 65.87 | 11.5 |
| 9.7 | 2.30 | 2.14 | 2.28 | 0.06 | -0.07 | -0.06 | 2.15 | 2.40 | 2.09 | -0.35 | 0.00 | 0.06 | 1.642 | 0.674 | 66.26 | 11.7 |
| 9.8 | 2.17 | 2.13 | 2.22 | 0.17 | -0.04 | 0.00 | 2.06 | 2.26 | 2.02 | -0.15 | 0.06 | 0.00 | 1.613 | 0.655 | 65.02 | 11.1 |
| 9.9 | 2.21 | 2.22 | 2.38 | -0.02 | -0.03 | 0.07 | 2.20 | 2.37 | 2.20 | -0.24 | 0.03 | 0.10 | 1.653 | 0.682 | 68.39 | 11.9 |
| 10.0 | 2.26 | 2.20 | 2.31 | 0.13 | -0.08 | 0.08 | 1.98 | 2.26 | 2.22 | -0.20 | 0.05 | 0.06 | 1.640 | 0.657 | 66.55 | 11.4 |
| 10.1 | 2.30 | 2.09 | 2.33 | 0.15 | -0.03 | -0.13 | 2.02 | 2.41 | 2.35 | -0.22 | 0.01 | 0.17 | 1.647 | 0.686 | 70.25 | 12.0 |
| 10.2 | 2.27 | 1.93 | 2.24 | 0.21 | -0.01 | -0.16 | 2.35 | 2.47 | 2.55 | -0.06 | 0.08 | 0.10 | 1.645 | 0.747 | 77.20 | 13.0 |
| 10.3 | 2.29 | 1.82 | 1.98 | 0.05 | 0.03 | -0.14 | 2.24 | 2.37 | 2.52 | -0.12 | 0.18 | -0.01 | 1.605 | 0.741 | 77.32 | 12.6 |
| 10.4 | 2.37 | 2.15 | 2.14 | 0.10 | -0.06 | 0.00 | 2.30 | 2.36 | 2.52 | -0.23 | 0.29 | -0.16 | 1.657 | 0.722 | 76.15 | 12.6 |
| 10.5 | 2.27 | 2.01 | 2.13 | 0.14 | -0.20 | 0.04 | 2.43 | 2.69 | 2.58 | -0.20 | 0.15 | -0.04 | 1.655 | 0.776 | 82.56 | 13.6 |
| 10.6 | 2.17 | 2.03 | 2.26 | 0.21 | -0.29 | 0.00 | 2.36 | 2.49 | 2.46 | -0.07 | 0.15 | 0.14 | 1.644 | 0.741 | 79.62 | 13.0 |
| 10.7 | 2.32 | 2.00 | 1.90 | 0.10 | -0.30 | -0.02 | 2.43 | 2.51 | 2.61 | -0.11 | 0.06 | 0.07 | 1.633 | 0.771 | 83.62 | 13.4 |
| 10.8 | 2.45 | 1.89 | 2.05 | 0.09 | -0.31 | 0.10 | 2.62 | 2.47 | 2.72 | 0.00 | -0.07 | 0.07 | 1.657 | 0.786 | 86.00 | 13.8 |
| 10.9 | 2.12 | 1.88 | 1.87 | 0.08 | -0.23 | -0.10 | 2.67 | 2.45 | 2.74 | -0.27 | 0.02 | 0.22 | 1.616 | 0.810 | 89.52 | 13.9 |
| 11.0 | 2.12 | 2.01 | 1.70 | 0.23 | -0.13 | -0.10 | 2.99 | 2.29 | 2.67 | -0.20 | 0.04 | 0.11 | 1.616 | 0.819 | 91.32 | 14.1 |
| 11.1 | 2.10 | 2.23 | 1.62 | 0.32 | -0.30 | -0.14 | 2.72 | 2.81 | 2.52 | 0.08 | -0.07 | 0.02 | 1.631 | 0.822 | 92.51 | 14.3 |
| 11.2 | 1.93 | 1.94 | 1.75 | 0.30 | -0.27 | -0.10 | 2.65 | 3.00 | 2.24 | 0.25 | -0.08 | 0.07 | 1.597 | 0.824 | 93.53 | 13.9 |
| 11.3 | 1.79 | 1.21 | 2.00 | -0.30 | -0.26 | -0.15 | 2.99 | 3.10 | 2.76 | 0.17 | -0.31 | -0.03 | 1.589 | 0.928 | 106.23 | 16.2 |
| 11.4 | 1.49 | 1.24 | 1.35 | -0.14 | 0.34 | -0.03 | 3.04 | 2.96 | 2.99 | -0.05 | -0.42 | -0.10 | 1.525 | 0.983 | 113.57 | 17.0 |
| 11.5 | 1.59 | 1.29 | 1.69 | 0.14 | 0.13 | 0.00 | 2.69 | 2.40 | 2.41 | -0.09 | 0.01 | -0.14 | 1.492 | 0.838 | 97.64 | 13.7 |
| 11.6 | 1.88 | 1.48 | 1.73 | 0.05 | 0.16 | 0.12 | 2.66 | 2.35 | 2.49 | -0.01 | 0.20 | -0.10 | 1.536 | 0.814 | 95.73 | 13.4 |
| 11.7 | 1.60 | 1.66 | 1.76 | -0.04 | -0.01 | 0.33 | 2.75 | 2.41 | 2.38 | 0.02 | 0.02 | 0.00 | 1.532 | 0.820 | 97.20 | 13.6 |
| 11.8 | 1.47 | 1.48 | 1.77 | 0.14 | 0.02 | 0.12 | 2.83 | 2.44 | 2.41 | 0.07 | 0.19 | 0.11 | 1.513 | 0.845 | 101.10 | 13.9 |
| 11.9 | 1.54 | 1.51 | 2.01 | -0.13 | -0.18 | 0.09 | 2.98 | 2.39 | 2.88 | -0.03 | 0.18 | 0.30 | 1.568 | 0.877 | 105.82 | 14.9 |
| 12.0 | 1.22 | 1.69 | 1.52 | 0.15 | -0.29 | 0.23 | 2.43 | 2.30 | 2.15 | -0.09 | -0.03 | 0.10 | 1.449 | 0.791 | 96.21 | 12.8 |
| 12.1 | 1.30 | 1.38 | 1.92 | 0.00 | -0.14 | -0.05 | 2.59 | 2.92 | 3.10 | 0.10 | -0.02 | 0.34 | 1.547 | 0.928 | 113.81 | 15.8 |
| 12.2 | 1.29 | 1.22 | 1.52 | 0.00 | -0.23 | -0.02 | 2.67 | 2.52 | 3.50 | -0.13 | -0.08 | 0.14 | 1.506 | 0.962 | 118.91 | 16.3 |
| 12.3 | 1.12 | 1.05 | 0.72 | -0.07 | -0.17 | -0.16 | 2.78 | 2.74 | 3.23 | -0.06 | -0.08 | 0.40 | 1.420 | 1.027 | 128.03 | 17.8 |
| 12.4 | 1.13 | 0.97 | 0.91 | 0.02 | -0.08 | -0.17 | 2.62 | 2.77 | 3.11 | -0.12 | -0.05 | 0.30 | 1.416 | 1.001 | 125.75 | 17.1 |
| 12.5 | 1.06 | 1.10 | 0.90 | -0.01 | -0.18 | -0.17 | 2.43 | 2.46 | 2.55 | -0.13 | -0.04 | 0.03 | 1.360 | 0.912 | 115.52 | 15.1 |
| 12.6 | 1.12 | 0.99 | 1.08 | 0.09 | -0.08 | -0.07 | 2.43 | 2.42 | 2.66 | -0.16 | -0.11 | 0.09 | 1.375 | 0.910 | 116.27 | 15.0 |
| 12.7 | 1.02 | 1.22 | 0.93 | 0.07 | -0.24 | -0.08 | 2.29 | 2.21 | 2.49 | 0.03 | -0.15 | 0.10 | 1.345 | 0.866 | 111.51 | 14.0 |
| 12.8 | 0.97 | 1.12 | 0.86 | 0.07 | -0.05 | -0.26 | 2.33 | 2.41 | 2.41 | -0.06 | -0.14 | 0.02 | 1.335 | 0.892 | 115.77 | 14.7 |
| 12.9 | 1.16 | 1.00 | 0.98 | 0.02 | -0.07 | -0.08 | 2.27 | 2.37 | 2.38 | -0.09 | -0.09 | 0.00 | 1.344 | 0.870 | 113.81 | 14.0 |
| 13.0 | 1.11 | 0.96 | 0.72 | -0.10 | -0.01 | -0.04 | 2.34 | 2.45 | 2.50 | -0.08 | -0.03 | -0.04 | 1.329 | 0.914 | 120.46 | 15.1 |
| 13.1 | 0.93 | 0.87 | 0.70 | -0.03 | -0.10 | -0.16 | 2.44 | 2.30 | 2.42 | -0.13 | -0.12 | 0.04 | 1.297 | 0.921 | 122.22 | 15.3 |
| 13.5 | 1.01 | 0.71 | 0.89 | -0.02 | 0.12 | -0.01 | 2.10 | 2.27 | 2.09 | -0.02 | -0.03 | -0.06 | 1.263 | 0.852 | 116.56 | 13.7 |
| 14.0 | 0.80 | 0.69 | 0.79 | 0.14 | -0.09 | 0.03 | 2.08 | 2.08 | 2.11 | -0.04 | -0.07 | 0.05 | 1.222 | 0.855 | 121.37 | 13.8 |
| 14.5 | 0.60 | 0.58 | 0.66 | 0.11 | 0.02 | 0.01 | 1.83 | 2.01 | 1.80 | 0.05 | -0.14 | 0.03 | 1.137 | 0.826 | 121.43 | 13.4 |
| 15.0 | 0.43 | 0.43 | 0.58 | 0.07 | 0.02 | -0.09 | 1.80 | 1.85 | 1.81 | 0.01 | -0.10 | -0.02 | 1.087 | 0.837 | 127.21 | 14.0 |
| 15.5 | 0.64 | 0.65 | 0.63 | 0.11 | 0.10 | -0.04 | 1.55 | 1.61 | 1.63 | 0.02 | 0.00 | -0.03 | 1.087 | 0.735 | 115.48 | 11.3 |
| 16.0 | 0.78 | 0.65 | 0.76 | 0.11 | 0.08 | 0.07 | 1.64 | 1.65 | 1.58 | 0.09 | 0.04 | 0.05 | 1.120 | 0.724 | 117.38 | 10.8 |
| 16.5 | 0.70 | 0.66 | 0.56 | -0.01 | 0.05 | -0.17 | 1.58 | 1.55 | 1.52 | 0.01 | 0.03 | 0.04 | 1.075 | 0.720 | 120.44 | 11.0 |
| 17.0 | 0.61 | 0.55 | 0.65 | 0.02 | 0.02 | -0.12 | 1.64 | 1.58 | 1.46 | 0.01 | 0.01 | -0.01 | 1.066 | 0.731 | 125.92 | 11.3 |
| 17.5 | 0.67 | 0.59 | 0.55 | -0.07 | 0.05 | -0.11 | 1.51 | 1.47 | 1.49 | -0.04 | -0.01 | -0.06 | 1.050 | 0.709 | 125.82 | 10.9 |
| 18.0 | 0.53 | 0.52 | 0.60 | 0.06 | 0.04 | 0.01 | 1.45 | 1.48 | 1.47 | -0.07 | 0.01 | -0.02 | 1.028 | 0.712 | 129.87 | 11.0 |
| 18.5 | 0.54 | 0.42 | 0.61 | 0.07 | -0.03 | -0.01 | 1.39 | 1.32 | 1.44 | 0.00 | 0.05 | -0.04 | 1.001 | 0.691 | 129.49 | 10.7 |
| 19.0 | 0.51 | 0.46 | 0.50 | 0.07 | 0.03 | 0.00 | 1.41 | 1.34 | 1.42 | 0.03 | 0.08 | -0.02 | 0.990 | 0.701 | 135.00 | 11.1 |
| 19.5 | 0.45 | 0.41 | 0.44 | 0.03 | 0.01 | -0.03 | 1.36 | 1.29 | 1.38 | 0.02 | -0.01 | -0.06 | 0.961 | 0.700 | 138.30 | 11.3 |
| 20.0 | 0.45 | 0.45 | 0.43 | 0.05 | 0.03 | -0.02 | 1.26 | 1.19 | 1.36 | 0.03 | 0.04 | -0.03 | 0.946 | 0.672 | 136.22 | 10.7 |
| 20.5 | 0.45 | 0.45 | 0.41 | 0.05 | -0.02 | 0.01 | 1.24 | 1.20 | 1.17 | 0.03 | -0.07 | -0.05 | 0.926 | 0.651 | 135.24 | 10.4 |
| 21.0 | 0.45 | 0.42 | 0.42 | 0.05 | 0.02 | 0.04 | 1.07 | 1.07 | 1.06 | 0.06 | 0.03 | -0.02 | 0.889 | 0.600 | 127.81 | 9.5 |
| 21.5 | 0.47 | 0.40 | 0.41 | -0.04 | 0.00 | 0.00 | 1.06 | 1.03 | 1.05 | 0.03 | 0.02 | 0.01 | 0.883 | 0.594 | 129.50 | 9.4 |
| 22.0 | 0.43 | 0.41 | 0.35 | 0.03 | -0.06 | 0.00 | 1.05 | 1.01 | 1.03 | 0.05 | 0.07 | 0.04 | 0.866 | 0.595 | 132.57 | 9.7 |
| 22.5 | 0.51 | 0.49 | 0.48 | 0.03 | -0.09 | -0.07 | 0.90 | 0.88 | 0.91 | 0.01 | 0.05 | 0.03 | 0.871 | 0.515 | 117.47 | 7.6 |
| 23.0 | 0.57 | 0.56 | 0.54 | 0.01 | -0.04 | -0.08 | 1.09 | 0.95 | 1.05 | 0.08 | -0.08 | -0.01 | 0.929 | 0.553 | 128.91 | 7.8 |

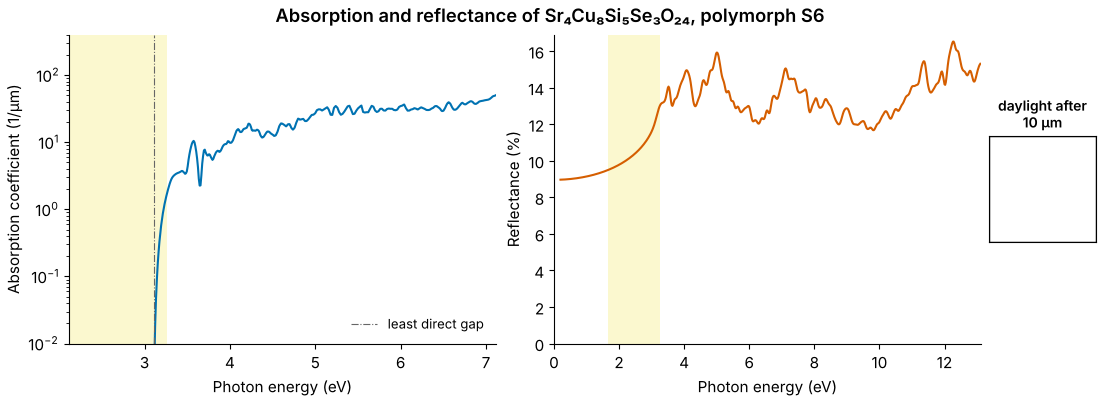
The absorption coefficient of the mean permittivity (left), and the reflectance face on as a mean over polarisations, smoothed by 0.05 eV (middle), moved up by 1.20 eV to HSE06's gap. Yellow marks the visible range. The square is the colour of daylight after 10 µm of the crystal, with no loss to reflection.

Daylight that has passed 10 µm of the crystal has the CIELAB coordinates L* 100, a* 0, b* 0, which is colourless. With no shift it has L* 21, a* 64, b* 36, which is dark red. Daylight and the eye are the CIE's standards, D65 and the observer of 1931. Excitons, which are left out, absorb below the gap, and so could colour it.

These are the most prominent peaks of the mean ε₂ between bands below 13 eV, after smoothing by 0.1 eV. The shares are those of the transitions within 0.25 eV of each, by the shells on which they start and end.

| Energy (eV) | ε₂ | Largest shares |
| --- | --- | --- |
| 5.10 | 2.34 | Cu d → O p 25%, Cu d → Se p 16% and Cu d → Cu d 14% |
| 7.32 | 2.64 | O p → O p 14%, Cu d → O p 11% and O p → Se p 9% |
| 12.22 | 2.80 | O p → Sr d 23% and O p → O p 14% |

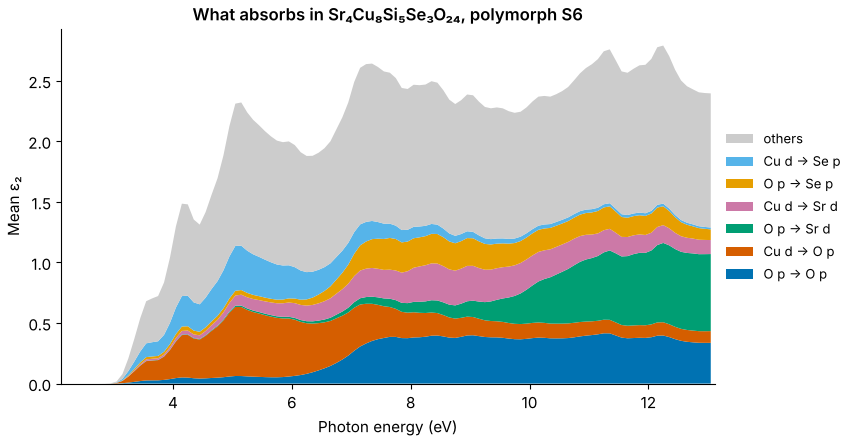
The mean ε₂, moved up by 1.20 eV to HSE06's gap, smoothed by 0.1 eV and split by the shells on which its transitions start and end. The shares are those at the coarser mesh's points, by the states' weights in the atoms' spheres.

#### Energy loss and films

A fast electron loses energy in proportion to −Im(1/ε), which peaks at a plasmon, where ε₁ passes through zero. A peak at which ε₁ stays far from zero comes from transitions between bands, and the main plasmon can lie above the range shown. Local fields, which are left out, move such peaks, and transitions above 30 eV count here only by their static part. The curve is highest near the end of its range, and isn't reliable there, since local fields can damp such a rise strongly and the calculated bands are running out.

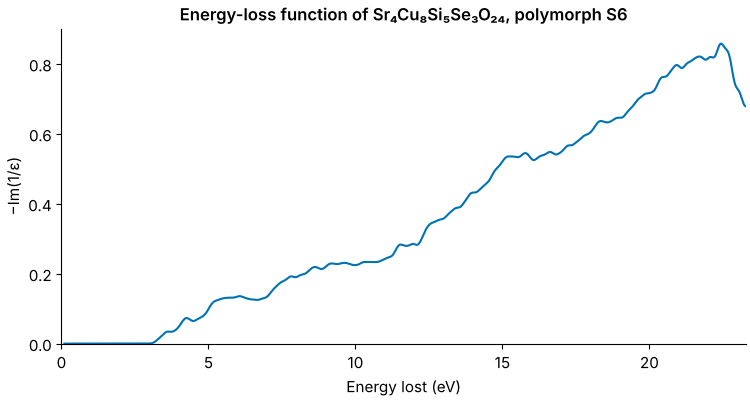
The loss function of the mean permittivity, as fast electrons would see it at small angles, moved up by 1.20 eV to HSE06's gap, smoothed by 0.1 eV.

| Peak (eV) | −Im(1/ε) | ε₁ there | ε₂ there |
| --- | --- | --- | --- |
| 22.44 | 0.86 | 0.42 | 0.98 |

A free-standing film of thickness d passes the share |(1 − r²) e^(iδ) / (1 − r² e^(2iδ))|² of the light, with r = (√ε − 1)/(√ε + 1) and δ = 2π √ε d/λ. The table gives it in %, for the mean permittivity.

| Wavelength (nm) | 50 nm | 200 nm | 1000 nm |
| --- | --- | --- | --- |
| 193 | 15.4 | 0.1 | 0.0 |
| 248 | 21.0 | 0.3 | 0.0 |
| 355 | 52.9 | 31.6 | 2.0 |
| 405 | 62.1 | 99.6 | 91.9 |
| 486 | 67.7 | 68.4 | 98.2 |
| 589 | 73.8 | 75.6 | 67.3 |
| 656 | 77.1 | 90.0 | 86.2 |
| 1064 | 89.0 | 77.7 | 69.2 |
| 1550 | 94.4 | 69.6 | 71.5 |
| 2500 | 97.7 | 78.1 | 69.7 |

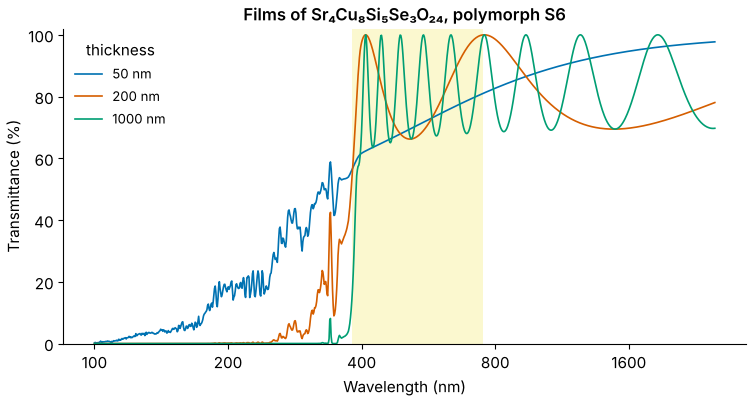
The transmittance of free-standing films of fine grains, with their interference fringes, moved up by 1.20 eV to HSE06's gap. Yellow marks the visible range.

#### Refractive index

Under the gap the principal indices are the roots of the tensor's eigenvalues, and the birefringence is the greatest less the least. The lattice's part, which lowers the index in the infrared, is left out.

| Wavelength (nm) | Least | Middle | Greatest | Mean | Birefringence |
| --- | --- | --- | --- | --- | --- |
| 486 | 1.922 | 1.937 | 2.016 | 1.958 | 0.094 |
| 589 | 1.889 | 1.899 | 1.964 | 1.917 | 0.076 |
| 656 | 1.877 | 1.886 | 1.947 | 1.903 | 0.070 |
| 1064 | 1.849 | 1.855 | 1.909 | 1.871 | 0.060 |
| 1550 | 1.841 | 1.847 | 1.898 | 1.862 | 0.057 |
| 2500 | 1.837 | 1.842 | 1.893 | 1.857 | 0.055 |
| 5000 | 1.835 | 1.840 | 1.890 | 1.855 | 0.055 |

The Abbe number is (n₅₈₉ − 1)/(n₄₈₆ − n₆₅₆) = 0.9174/0.05499 = 17. Infrared phonons and excitons, which are missing, would both lower it.

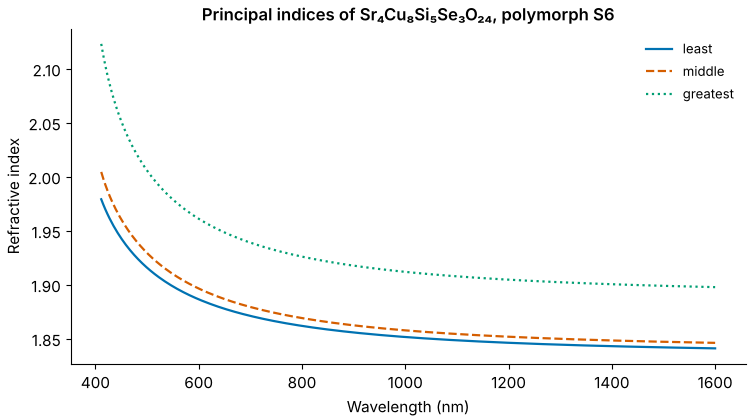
The three principal refractive indices where the crystal doesn't absorb by direct transitions, moved up by 1.20 eV to HSE06's gap. The lattice's part is left out.

Up to 2.34 eV the mean permittivity fits Sellmeier's form n² = 2.3964 + 1.0426 λ²/(λ² − 0.06464), with λ in µm, and misses by 1.9e-04 as a root mean square. From it come the group index, n − λ dn/dλ, and the dispersion of the group velocity, λ³/(2πc²) d²n/dλ². The lattice's part, which turns the dispersion negative in the infrared, is left out.

| Wavelength (nm) | Index | Group index | Dispersion (fs²/mm) |
| --- | --- | --- | --- |
| 589 | 1.918 | 2.071 | 612 |
| 656 | 1.904 | 2.017 | 483 |
| 1064 | 1.871 | 1.907 | 217 |
| 1550 | 1.862 | 1.878 | 135 |
| 2500 | 1.857 | 1.863 | 80 |

#### Excitons

The gap is indirect, so this is the exciton between the two band edges, and not the one that light makes directly. The band structure's run gave the edges' curvatures along x, y and z, as inverse masses in units of the free electron's: 0.462, 0.031, 0.031 for holes and 0.535, 0.756, 0.451 for electrons. Their means are 0.175 and 0.581, so the reduced mass is μ = 1/(0.175 + 0.581) = 1.324. With the electronic permittivity ε = 3.44, the hydrogen model binds an exciton by 13.606 eV × μ/ε² = 1523 meV, at a radius of 0.529 Å × ε/μ = 1.4 Å. That radius is under 8 Å, the least at which the model is trusted here, so the number only says that the exciton is tightly bound.

#### As a solar absorber

A film of thickness d with a mirror behind it absorbs the share 1 − exp(−2αd) of each energy in the standard spectrum AM1.5G (ASTM G173, 1000 W/m²), which gives its short-circuit current J. Its dark current is taken as the emission of a perfect absorber with its gap of 3.1033 eV, without spin–orbit coupling, at 300 K: J₀ = 2πq (kT)³ (x² + 2x + 2) exp(−x)/(h³c²) = 2.95e-46 mA/cm², with q the electron's charge and x the gap over kT. So a weak edge lowers the current, and isn't allowed to raise the open-circuit voltage, V = kT ln(J/J₀ + 1)/q. The efficiency is the greatest power on the diode's curve, J × V × the fill factor, over the sunlight's. All the sunlight above the gap would give 1.3 mA/cm² and 3.4%, which is Shockley and Queisser's limit. Defects, reflection and transport are left out.

| Thickness (nm) | J (mA/cm²) | Share of the light above the gap (%) | V (V) | Fill factor | Efficiency (%) |
| --- | --- | --- | --- | --- | --- |
| 50 | 0.36 | 27 | 2.684 | 0.946 | 0.9 |
| 100 | 0.57 | 43 | 2.696 | 0.946 | 1.5 |
| 200 | 0.80 | 60 | 2.705 | 0.946 | 2.0 |
| 500 | 1.02 | 77 | 2.711 | 0.947 | 2.6 |
| 1000 | 1.11 | 83 | 2.713 | 0.947 | 2.9 |
| 2000 | 1.17 | 87 | 2.714 | 0.947 | 3.0 |
| 5000 | 1.22 | 91 | 2.715 | 0.947 | 3.1 |

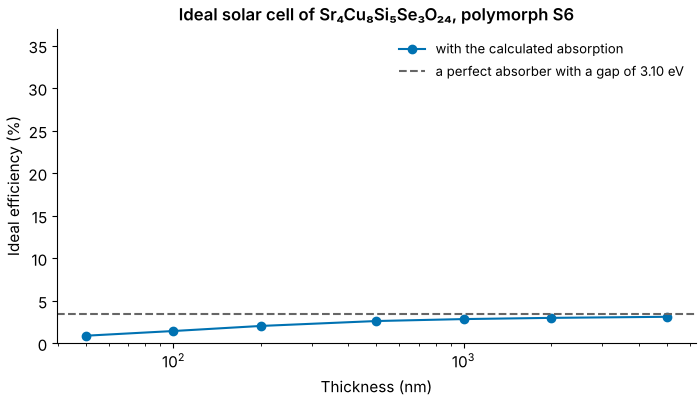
An ideal solar cell's efficiency against the film's thickness, with two passes of the light and a perfect absorber's dark current.

#### Error bars

Each value was found again from the coarser mesh's spectrum, and with the gap raised by its own error bar. Its error bar is the root of the sum of the two changes' squares. That covers the sampling of the Brillouin zone alone. The last column has each value with r²SCAN+rVV10's own gap, and so shows how much it hangs on the functional. Neither covers excitons, local fields or the lattice's motion.

|  | Finer mesh | Coarser mesh | Gap raised by its error bar | ± | With no shift |
| --- | --- | --- | --- | --- | --- |
| Mean electronic permittivity after the shift | 3.439 | 3.474 | 3.439 | 0.035 | 3.873 |
| Least principal permittivity | 3.366 | 3.403 | 3.365 | 0.037 | 3.760 |
| Greatest principal permittivity | 3.569 | 3.603 | 3.569 | 0.034 | 4.059 |
| Mean index at 589 nm | 1.9174 | 1.9269 | 1.9174 | 0.0095 | – |
| Birefringence at 589 nm without local fields | 0.0757 | 0.0736 | 0.0757 | 0.0021 | – |
| Abbe number | 16.7 | 17.0 | 16.7 | 0.3 | – |
| Energy at which absorption first reaches 1 per µm (eV) | 3.223 | 3.258 | 3.223 | 0.035 | 2.058 |
| Absorption 0.5 eV above the least direct gap (1/µm) | 5.93 | 6.68 | 5.93 | 0.75 | 3.87 |
| Absorption 1 eV above the least direct gap (1/µm) | 14.56 | 11.44 | 14.54 | 3.13 | 10.11 |
| Ideal solar efficiency of a 500 nm film (%) | 2.63 | 2.27 | 2.63 | 0.36 | 19.62 |
| Ideal solar efficiency of a 2 µm film (%) | 3.00 | 2.58 | 3.00 | 0.42 | 22.38 |
| Solar limit of a perfect absorber with the same gap (%) | 3.44 | 3.44 | 3.44 | 0.00 | 24.93 |
| Reflectance at 589 nm (%) | 9.89 | 10.03 | 9.89 | 0.14 | 13.93 |

The error bar of HSE06's gaps is the 0.0004 eV between its two meshes, and covers the mesh alone.

#### Limits

The shift rests on HSE06. Another hybrid can give another gap, which the error bars don't cover.

The exciton's radius is too small for the hydrogen model, so its binding is only a rough size.

Local fields differ between the axes, so they can change the birefringence by far more than its error bar here. A self-consistent response to a field includes them, and this spectrum doesn't.



Further known sources of error: the limited number of empty bands.

## Carrier masses

The bands are VASP's, in r²SCAN, with a Hubbard U where the polymorph has one.

### Carrier masses of Sr4Cu8Si5Se3O24 (S6)

State S9 stands for the polymorph. Values are also given for S6, which has no share of its own.

### Ordering S9

#### The bands

The cell, in Å, is the one relaxed in r²SCAN+rVV10, with 44 atoms. Tensors below are in its Cartesian frame, directions in square brackets are the nearest short multiples of its vectors, within 8°, and k-points are fractions of its reciprocal vectors.

```
    7.3210    -0.1560    -0.0478
    2.4049     7.4824     0.2041
    2.2052     3.5651    11.2586
```

The density was found in r²SCAN without spin–orbit coupling, in VASP, with plane waves to 500 eV on a 4×4×3 mesh. rVV10, which serves the forces, is left out.

VASP printed these iterations, with the energy, its change and the residuals:

```
       N       E                     dE             d eps       ncg     rms          rms(c)
DAV:   1    -0.482728217403E+03   -0.48273E+03   -0.84323E+00 13584   0.240E+01    0.172E+01
DAV:   2    -0.482716094771E+03    0.12123E-01   -0.61232E+00 11824   0.276E+01    0.122E+01
DAV:   3    -0.482437781438E+03    0.27831E+00   -0.28098E+00 11680   0.203E+01    0.780E+00
DAV:   4    -0.482434395748E+03    0.33857E-02   -0.76214E-01 14944   0.656E+00    0.238E+00
DAV:   5    -0.482410091779E+03    0.24304E-01   -0.22418E-01 13424   0.410E+00    0.114E+00
DAV:   6    -0.482412105643E+03   -0.20139E-02   -0.89302E-02 15792   0.222E+00    0.906E-01
DAV:   7    -0.482412829823E+03   -0.72418E-03   -0.28249E-02 14624   0.110E+00    0.533E-01
DAV:   8    -0.482413400606E+03   -0.57078E-03   -0.86717E-03 14544   0.525E-01    0.369E-01
DAV:   9    -0.482413180616E+03    0.21999E-03   -0.32729E-03 11344   0.494E-01    0.112E-01
DAV:  10    -0.482413193253E+03   -0.12637E-04   -0.11825E-03 10160   0.245E-01    0.752E-02
DAV:  11    -0.482413198249E+03   -0.49965E-05   -0.28774E-04  9608   0.103E-01    0.524E-02
DAV:  12    -0.482413193842E+03    0.44077E-05   -0.91309E-05  6832   0.603E-02    0.259E-02
DAV:  13    -0.482413191133E+03    0.27084E-05   -0.50948E-05  6656   0.473E-02
   1 F= -.48241319E+03 E0= -.48241319E+03  d E =-.138742E-32
```

Transport needs the bands' slopes within a few kT of each edge, which a uniform mesh smooths over where a valley is narrow. So the levels were found on a 6×6×4 mesh, and its spacing was then halved, up to three times, wherever a band bends sharply near an edge. That gave 83 distinct k-points, 76 of them on the uniform mesh. 14 valence and 7 conduction bands come within 1.2 eV of the edges, and BoltzTraP2 fitted each by a Fourier series that reaches 82 Å in real space. The density, the levels and the fit took 4952 s on 16 CPUs (Intel Xeon).

These are the levels in eV that VASP returned at those k-points, beginning with the nearest to either edge. V1 is the highest valence level and C1 the lowest conduction level.

| k | V3 | V2 | V1 | C1 | C2 | C3 |
| --- | --- | --- | --- | --- | --- | --- |
| (0, 0, 0.5) | 3.7451 | 3.8803 | 4.2227 | 6.1511 | 6.6490 | 6.6944 |
| (0, 0.5, 0) | 3.7905 | 3.9543 | 4.2337 | 6.3801 | 6.6201 | 6.7130 |
| (0, 0.333, −0.25) | 3.7763 | 3.9378 | 4.2301 | 6.3196 | 6.6019 | 6.7156 |
| (0, 0.5, 0.25) | 3.8000 | 3.9498 | 4.2300 | 6.3598 | 6.6215 | 6.7138 |
| (0, 0.333, 0) | 3.7857 | 3.9268 | 4.2290 | 6.3444 | 6.6063 | 6.7174 |
| (0, 0.5, 0.5) | 3.8101 | 3.9451 | 4.2262 | 6.3421 | 6.6206 | 6.7096 |
| (0, 0, 0.375) | 3.7455 | 3.8819 | 4.2210 | 6.1588 | 6.6360 | 6.6997 |
| (0, 0.333, 0.5) | 3.7827 | 3.9385 | 4.2246 | 6.2947 | 6.6245 | 6.7165 |
| (0, 0.167, −0.25) | 3.7569 | 3.8943 | 4.2244 | 6.2282 | 6.6074 | 6.6931 |
| (0.083, 0, 0.5) | 3.7420 | 3.8840 | 4.2126 | 6.1610 | 6.6287 | 6.7103 |
| (0, 0.333, 0.25) | 3.7924 | 3.9273 | 4.2235 | 6.3151 | 6.6411 | 6.7168 |
| (0, 0.083, −0.375) | 3.7480 | 3.8839 | 4.2231 | 6.1722 | 6.6397 | 6.6829 |
| (0, 0.167, 0.5) | 3.7519 | 3.9046 | 4.2229 | 6.1985 | 6.6438 | 6.7054 |
| (0, 0.083, 0.5) | 3.7464 | 3.8872 | 4.2227 | 6.1637 | 6.6501 | 6.6956 |
| (0.083, 0, −0.375) | 3.7423 | 3.8876 | 4.2110 | 6.1663 | 6.6277 | 6.7096 |
| (0, 0.167, 0) | 3.7608 | 3.8967 | 4.2175 | 6.2588 | 6.5877 | 6.7129 |
| (0, 0, 0.25) | 3.7465 | 3.8858 | 4.2169 | 6.1791 | 6.6039 | 6.7108 |
| (0.083, 0.083, −0.375) | 3.7519 | 3.8819 | 4.2160 | 6.1762 | 6.6324 | 6.6903 |
| (0, 0.167, 0.25) | 3.7556 | 3.9071 | 4.2159 | 6.2233 | 6.6452 | 6.7193 |
| (0.083, 0.083, 0.5) | 3.7505 | 3.8830 | 4.2155 | 6.1699 | 6.6303 | 6.7143 |
| (0, 0, 0) | 3.7478 | 3.8911 | 4.2110 | 6.2132 | 6.5536 | 6.7235 |
| (0.167, 0.333, 0) | 3.8062 | 3.9126 | 4.2061 | 6.3591 | 6.6161 | 6.6545 |
| (0.167, 0.333, −0.25) | 3.7951 | 3.9244 | 4.2061 | 6.3293 | 6.6105 | 6.6482 |
| (0.167, 0.5, 0) | 3.7982 | 3.9564 | 4.2027 | 6.3932 | 6.6046 | 6.6446 |
| (0.167, 0.5, 0.25) | 3.8107 | 3.9471 | 4.2001 | 6.3781 | 6.6023 | 6.6465 |
| (0.167, 0.333, 0.25) | 3.8088 | 3.9157 | 4.1996 | 6.3327 | 6.6295 | 6.6643 |
| (0.167, 0.333, 0.5) | 3.7977 | 3.9276 | 4.1995 | 6.3080 | 6.6127 | 6.6629 |
| (0.167, 0.5, −0.25) | 3.8037 | 3.9563 | 4.1975 | 6.3718 | 6.5965 | 6.6522 |
| (0.167, 0.167, −0.25) | 3.7708 | 3.8875 | 4.1973 | 6.2434 | 6.5943 | 6.6894 |
| (0.167, 0, 0.5) | 3.7337 | 3.8950 | 4.1846 | 6.1887 | 6.5886 | 6.7031 |
| (0.167, 0.167, 0.5) | 3.7667 | 3.8917 | 4.1951 | 6.2217 | 6.5980 | 6.7061 |
| (0.167, 0.5, 0.5) | 3.8165 | 3.9469 | 4.1948 | 6.3589 | 6.5981 | 6.6447 |
| (0.167, 0.167, 0) | 3.7707 | 3.8938 | 4.1905 | 6.2772 | 6.5653 | 6.6975 |
| (0.167, −0.333, 0.25) | 3.7719 | 3.9542 | 4.1889 | 6.3468 | 6.5682 | 6.6511 |
| (0.167, 0.167, 0.25) | 3.7667 | 3.8980 | 4.1882 | 6.2503 | 6.5852 | 6.6983 |
| (0.167, −0.333, 0) | 3.7763 | 3.9479 | 4.1876 | 6.3558 | 6.5817 | 6.6518 |
| (0.167, −0.333, 0.5) | 3.7816 | 3.9503 | 4.1848 | 6.3247 | 6.5880 | 6.6468 |
| (0.167, −0.333, −0.25) | 3.7861 | 3.9440 | 4.1833 | 6.3328 | 6.6033 | 6.6499 |
| (0.167, −0.167, 0.25) | 3.7366 | 3.9196 | 4.1803 | 6.2676 | 6.5494 | 6.6750 |
| (0.167, 0, −0.25) | 3.7343 | 3.9040 | 4.1794 | 6.2049 | 6.5793 | 6.7061 |
| (0.167, 0, 0.25) | 3.7352 | 3.8935 | 4.1797 | 6.2173 | 6.5490 | 6.6995 |
| (0.167, −0.167, 0.5) | 3.7351 | 3.9294 | 4.1786 | 6.2408 | 6.5795 | 6.6746 |
| (0.167, −0.167, 0) | 3.7415 | 3.9175 | 4.1752 | 6.2804 | 6.5536 | 6.6766 |
| (0.167, 0, 0) | 3.7356 | 3.9025 | 4.1745 | 6.2372 | 6.5334 | 6.7021 |
| (0.167, −0.167, −0.25) | 3.7405 | 3.9271 | 4.1736 | 6.2515 | 6.5908 | 6.6737 |
| (0.333, 0.333, 0) | 3.8214 | 3.9169 | 4.1373 | 6.3895 | 6.4996 | 6.6626 |
| (0.333, 0.333, −0.25) | 3.8176 | 3.9202 | 4.1373 | 6.3705 | 6.5032 | 6.6497 |
| (0.333, 0.5, 0) | 3.8207 | 3.9566 | 4.1348 | 6.4176 | 6.4914 | 6.6506 |
| (0.333, 0.5, 0.25) | 3.8328 | 3.9459 | 4.1324 | 6.4097 | 6.4928 | 6.6411 |
| (0.333, 0.333, 0.25) | 3.8230 | 3.9192 | 4.1300 | 6.3760 | 6.5041 | 6.6448 |
| (0.333, 0.333, 0.5) | 3.8191 | 3.9227 | 4.1300 | 6.3587 | 6.5082 | 6.6324 |
| (0.333, 0.5, −0.25) | 3.8232 | 3.9595 | 4.1276 | 6.4028 | 6.4907 | 6.6419 |
| (0.333, 0.5, 0.5) | 3.8352 | 3.9488 | 4.1251 | 6.3953 | 6.4944 | 6.6287 |
| (0.333, 0.167, −0.25) | 3.7594 | 3.9192 | 4.1192 | 6.3029 | 6.5091 | 6.6428 |
| (0.333, 0.167, 0.5) | 3.7631 | 3.9127 | 4.1181 | 6.2957 | 6.5060 | 6.6285 |
| (0.333, 0, 0.5) | 3.7135 | 3.9353 | 4.1005 | 6.2689 | 6.5079 | 6.6109 |
| (0.333, 0, −0.25) | 3.7126 | 3.9415 | 4.0970 | 6.2690 | 6.5160 | 6.6152 |
| (0.333, 0.167, 0) | 3.7583 | 3.9237 | 4.1137 | 6.3212 | 6.4944 | 6.6407 |
| (0.333, 0.167, 0.25) | 3.7619 | 3.9173 | 4.1127 | 6.3127 | 6.4933 | 6.6276 |
| (0.333, −0.333, 0.25) | 3.7831 | 3.9728 | 4.1125 | 6.3795 | 6.5105 | 6.6021 |
| (0.333, −0.333, 0) | 3.7819 | 3.9738 | 4.1103 | 6.3757 | 6.5200 | 6.6144 |
| (0.333, −0.333, 0.5) | 3.7938 | 3.9640 | 4.1097 | 6.3673 | 6.5129 | 6.5981 |
| (0.333, −0.333, −0.25) | 3.7923 | 3.9657 | 4.1074 | 6.3645 | 6.5202 | 6.6122 |
| (0.333, 0, 0.25) | 3.7148 | 3.9280 | 4.1002 | 6.2826 | 6.4921 | 6.6126 |
| (0.333, 0, 0) | 3.7137 | 3.9337 | 4.0969 | 6.2831 | 6.4991 | 6.6169 |
| (0.333, −0.167, 0.25) | 3.7272 | 3.9572 | 4.0980 | 6.3188 | 6.5101 | 6.5894 |
| (0.333, −0.167, 0) | 3.7305 | 3.9506 | 4.0977 | 6.3134 | 6.5256 | 6.5944 |
| (0.5, 0.5, 0) | 3.8393 | 3.9519 | 4.0965 | 6.4237 | 6.4478 | 6.6519 |
| (0.333, −0.167, −0.25) | 3.7353 | 3.9530 | 4.0958 | 6.3016 | 6.5342 | 6.5903 |
| (0.333, −0.167, 0.5) | 3.7309 | 3.9606 | 4.0957 | 6.3065 | 6.5181 | 6.5859 |
| (0.5, 0.5, 0.25) | 3.8450 | 3.9497 | 4.0905 | 6.4197 | 6.4461 | 6.6389 |
| (0.5, 0.5, 0.5) | 3.8509 | 3.9475 | 4.0843 | 6.4135 | 6.4482 | 6.6239 |
| (0.5, 0, 0) | 3.7031 | 3.9612 | 4.0488 | 6.3006 | 6.5131 | 6.5536 |
| (0.5, 0.333, −0.25) | 3.8072 | 3.9578 | 4.0819 | 6.3941 | 6.4684 | 6.6102 |
| (0.5, 0, 0.25) | 3.7038 | 3.9688 | 4.0444 | 6.3047 | 6.5062 | 6.5489 |
| (0.5, 0.333, 0) | 3.8035 | 3.9645 | 4.0783 | 6.3922 | 6.4719 | 6.6259 |
| (0.5, 0.333, 0.5) | 3.8149 | 3.9520 | 4.0767 | 6.3892 | 6.4667 | 6.5983 |
| (0.5, 0, 0.5) | 3.7044 | 3.9766 | 4.0395 | 6.3100 | 6.4972 | 6.5449 |
| (0.5, 0.333, 0.25) | 3.8107 | 3.9596 | 4.0728 | 6.3883 | 6.4679 | 6.6148 |
| (0.5, 0.167, 0.25) | 3.7457 | 3.9595 | 4.0556 | 6.3314 | 6.5003 | 6.5593 |
| (0.5, 0.167, 0.5) | 3.7440 | 3.9651 | 4.0549 | 6.3374 | 6.4963 | 6.5485 |
| (0.5, 0.167, 0) | 3.7381 | 3.9699 | 4.0527 | 6.3318 | 6.5051 | 6.5692 |
| (0.5, 0.167, −0.25) | 3.7370 | 3.9749 | 4.0522 | 6.3373 | 6.5013 | 6.5590 |

BoltzTraP2 returned 4.2337 eV for the valence band's top and 6.1512 eV for the conduction band's bottom. Their difference is a gap of 1.917 eV, against 1.909 eV in the run that relaxed the cell, which had rVV10 and other settings. A semilocal gap is too narrow, and a hybrid functional widens it by mixing in exact exchange. In separate runs in our DFT code, the dielectric-dependent hybrid of r²SCAN made this state's gap 2.212 eV wider than r²SCAN did, so for transport the two sides were moved that much further apart. That matters only for carriers that heat excites across it, and leaves the masses as they are.

A series can swing between its points, so 40 further k-points beside the edges were calculated and kept out of the fit:

| k | V1 calculated | V1 fitted | C1 calculated | C1 fitted |
| --- | --- | --- | --- | --- |
| (0.005, −0.012, 0.239) | 4.2168 | 4.2168 | 6.1820 | 6.1819 |
| (−0.026, −0.009, 0.278) | 4.2173 | 4.2174 | 6.1739 | 6.1739 |
| (−0.016, 0.032, 0.179) | 4.2130 | 4.2130 | 6.1939 | 6.1941 |
| (−0.068, 0.059, 0.307) | 4.2093 | 4.2091 | 6.1796 | 6.1795 |
| (0.005, −0.012, 0.489) | 4.2226 | 4.2227 | 6.1515 | 6.1515 |
| (−0.026, −0.009, −0.472) | 4.2216 | 4.2216 | 6.1526 | 6.1527 |
| (−0.016, 0.032, 0.429) | 4.2211 | 4.2211 | 6.1557 | 6.1557 |
| (−0.068, 0.059, −0.443) | 4.2146 | 4.2145 | 6.1688 | 6.1688 |
| (0.005, 0.155, 0.489) | 4.2228 | 4.2228 | 6.1921 | 6.1921 |
| (−0.026, 0.158, −0.472) | 4.2211 | 4.2211 | 6.1977 | 6.1979 |
| (−0.016, 0.199, 0.429) | 4.2197 | 4.2196 | 6.2190 | 6.2187 |
| (−0.068, 0.226, −0.443) | 4.2143 | 4.2142 | 6.2453 | 6.2459 |
| (0.005, 0.322, −0.011) | 4.2288 | 4.2288 | 6.3394 | 6.3392 |
| (−0.026, 0.325, 0.028) | 4.2254 | 4.2254 | 6.3397 | 6.3401 |
| (−0.016, 0.365, −0.071) | 4.2303 | 4.2303 | 6.3555 | 6.3550 |
| (−0.068, 0.392, 0.057) | 4.2220 | 4.2221 | 6.3638 | 6.3646 |
| (0.005, 0.322, −0.261) | 4.2300 | 4.2300 | 6.3118 | 6.3119 |
| (−0.026, 0.325, −0.222) | 4.2278 | 4.2278 | 6.3223 | 6.3222 |
| (−0.016, 0.365, −0.321) | 4.2281 | 4.2281 | 6.3247 | 6.3249 |
| (−0.068, 0.392, −0.193) | 4.2234 | 4.2234 | 6.3561 | 6.3563 |
| (0.005, 0.488, −0.011) | 4.2336 | 4.2337 | 6.3799 | 6.3799 |
| (−0.026, 0.491, 0.028) | 4.2326 | 4.2326 | 6.3798 | 6.3799 |
| (−0.016, −0.468, −0.071) | 4.2329 | 4.2329 | 6.3768 | 6.3771 |
| (−0.068, −0.441, 0.057) | 4.2295 | 4.2295 | 6.3771 | 6.3763 |
| (0.005, 0.488, 0.239) | 4.2300 | 4.2300 | 6.3608 | 6.3609 |
| (−0.026, 0.491, 0.278) | 4.2281 | 4.2281 | 6.3562 | 6.3561 |
| (−0.016, −0.468, 0.179) | 4.2318 | 4.2319 | 6.3670 | 6.3668 |
| (−0.068, −0.441, 0.307) | 4.2250 | 4.2250 | 6.3487 | 6.3485 |
| (0.005, 0.488, 0.489) | 4.2262 | 4.2262 | 6.3419 | 6.3419 |
| (−0.026, 0.491, −0.472) | 4.2254 | 4.2254 | 6.3429 | 6.3428 |
| (−0.016, −0.468, 0.429) | 4.2266 | 4.2266 | 6.3418 | 6.3417 |
| (−0.068, −0.441, −0.443) | 4.2216 | 4.2217 | 6.3386 | 6.3384 |
| (0.171, −0.012, 0.489) | 4.1818 | 4.1819 | 6.1923 | 6.1923 |
| (0.14, −0.009, −0.472) | 4.1944 | 4.1943 | 6.1786 | 6.1784 |
| (0.15, 0.032, 0.429) | 4.1921 | 4.1921 | 6.1860 | 6.1861 |
| (0.099, 0.059, −0.443) | 4.2115 | 4.2115 | 6.1688 | 6.1688 |
| (0.171, −0.012, −0.261) | 4.1767 | 4.1767 | 6.2057 | 6.2056 |
| (0.14, −0.009, −0.222) | 4.1881 | 4.1879 | 6.2019 | 6.2020 |
| (0.15, 0.032, −0.321) | 4.1910 | 4.1910 | 6.1907 | 6.1907 |
| (0.099, 0.059, −0.193) | 4.2060 | 4.2057 | 6.2026 | 6.2027 |

Over all the bands, weighted by how near each level is to its edge, the root mean square miss is 0.3 meV. The series doesn't overshoot the calculated edges.

#### Valleys and band edges

A valley is a minimum of a band's distance from the gap. Minima with a barrier of under 15 meV between them count as one valley, which is placed at a point of symmetry if it holds one, and its depth is that of its lowest point. These lie within 0.3 eV of their edge. Copies are those that symmetry makes, less any that are joined in that way, and more copies or bands hold more carriers at the same energy.

| Carriers | k | Depth (eV) | Copies | Bands |
| --- | --- | --- | --- | --- |
| holes | (0, 0.5, 0) | 0.000 | 1 | 1 |
| holes | (0.5, 0, 0.5) | 0.255 | 1 | 1 |
| electrons | (0, 0, 0.5) | 0.000 | 1 | 1 |
| electrons | (0.5, 0.5, 0) | 0.295 | 1 | 1 |

The highest valence band is 0.19 eV wide among the calculated points, and the lowest conduction band 0.27 eV.

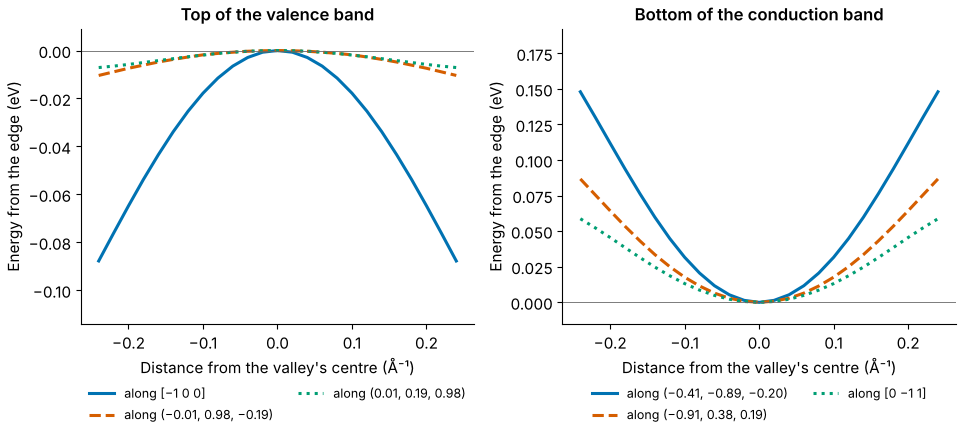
The interpolated bands of state S9 of Sr4Cu8Si5Se3O24 (S6) near each edge, in r²SCAN, along the three principal axes of that side's conductivity. Thick lines are the band at the edge, and thin ones any of the next three that come into view. The two panels have their own scales.

The band at the holes' edge, in eV from that edge, through k = (0, 0.5, 0):

| Distance (Å⁻¹) | Along [−1 0 0] | Along (−0.01, 0.98, −0.19) | Along (0.01, 0.19, 0.98) |
| --- | --- | --- | --- |
| −0.24 | −0.0878 | −0.0104 | −0.0071 |
| −0.22 | −0.0762 | −0.0089 | −0.0065 |
| −0.20 | −0.0648 | −0.0074 | −0.0058 |
| −0.18 | −0.0538 | −0.0061 | −0.0050 |
| −0.16 | −0.0435 | −0.0048 | −0.0042 |
| −0.14 | −0.0339 | −0.0037 | −0.0034 |
| −0.12 | −0.0253 | −0.0027 | −0.0026 |
| −0.10 | −0.0178 | −0.0018 | −0.0019 |
| −0.08 | −0.0115 | −0.0012 | −0.0012 |
| −0.06 | −0.0065 | −0.0007 | −0.0007 |
| −0.04 | −0.0029 | −0.0003 | −0.0003 |
| −0.02 | −0.0007 | −0.0001 | −0.0001 |
| 0.00 | 0.0000 | 0.0000 | 0.0000 |
| 0.02 | −0.0007 | −0.0001 | −0.0001 |
| 0.04 | −0.0029 | −0.0003 | −0.0003 |
| 0.06 | −0.0065 | −0.0007 | −0.0007 |
| 0.08 | −0.0115 | −0.0012 | −0.0012 |
| 0.10 | −0.0178 | −0.0018 | −0.0019 |
| 0.12 | −0.0253 | −0.0027 | −0.0026 |
| 0.14 | −0.0339 | −0.0037 | −0.0034 |
| 0.16 | −0.0435 | −0.0048 | −0.0042 |
| 0.18 | −0.0538 | −0.0061 | −0.0050 |
| 0.20 | −0.0648 | −0.0074 | −0.0058 |
| 0.22 | −0.0762 | −0.0089 | −0.0065 |
| 0.24 | −0.0878 | −0.0104 | −0.0071 |

Its rise is its mean move away from the gap at ±0.04 Å⁻¹, and a parabola has m/mₑ = 3.81 eV Å² × k² over that rise. These masses are the fitted series' at this one point, and the next section's average over all the warm carriers.

| Along | Rise (meV) | Mass (mₑ) |
| --- | --- | --- |
| [−1 0 0] | 2.90 | 2.1 |
| (−0.01, 0.98, −0.19) | 0.30 | 20 |
| (0.01, 0.19, 0.98) | 0.30 | 20 |

The band at the electrons' edge, in eV from that edge, through k = (0, 0, 0.5):

| Distance (Å⁻¹) | Along (−0.41, −0.89, −0.20) | Along (−0.91, 0.38, 0.19) | Along [0 −1 1] |
| --- | --- | --- | --- |
| −0.24 | 0.1480 | 0.0867 | 0.0587 |
| −0.22 | 0.1301 | 0.0755 | 0.0523 |
| −0.20 | 0.1118 | 0.0643 | 0.0455 |
| −0.18 | 0.0937 | 0.0534 | 0.0384 |
| −0.16 | 0.0763 | 0.0431 | 0.0314 |
| −0.14 | 0.0598 | 0.0335 | 0.0247 |
| −0.12 | 0.0448 | 0.0250 | 0.0186 |
| −0.10 | 0.0316 | 0.0176 | 0.0131 |
| −0.08 | 0.0205 | 0.0114 | 0.0085 |
| −0.06 | 0.0116 | 0.0064 | 0.0048 |
| −0.04 | 0.0052 | 0.0028 | 0.0021 |
| −0.02 | 0.0013 | 0.0007 | 0.0005 |
| 0.00 | −0.0001 | −0.0001 | −0.0001 |
| 0.02 | 0.0013 | 0.0007 | 0.0005 |
| 0.04 | 0.0052 | 0.0028 | 0.0021 |
| 0.06 | 0.0116 | 0.0064 | 0.0048 |
| 0.08 | 0.0205 | 0.0114 | 0.0085 |
| 0.10 | 0.0316 | 0.0176 | 0.0131 |
| 0.12 | 0.0448 | 0.0250 | 0.0186 |
| 0.14 | 0.0598 | 0.0335 | 0.0247 |
| 0.16 | 0.0763 | 0.0431 | 0.0314 |
| 0.18 | 0.0937 | 0.0534 | 0.0384 |
| 0.20 | 0.1118 | 0.0643 | 0.0455 |
| 0.22 | 0.1301 | 0.0755 | 0.0523 |
| 0.24 | 0.1480 | 0.0867 | 0.0587 |

Its rises and masses are found in the same way.

| Along | Rise (meV) | Mass (mₑ) |
| --- | --- | --- |
| (−0.41, −0.89, −0.20) | 5.30 | 1.2 |
| (−0.91, 0.38, 0.19) | 2.90 | 2.1 |
| [0 −1 1] | 2.20 | 2.8 |

#### Effective masses

The mass that counts for conduction averages over every valley and band that the carriers occupy. With one time τ between collisions, σ = ne²τ/m, so the calculated σ/τ and n give the tensor 1/m without any knowledge of τ.

For holes at 300 K, BoltzTraP2 returned these densities and conductivities, with σ/τ in 10¹⁶ S/(m s):

| Fermi level into the band (eV) | Holes per cm³ | xx | xy | xz | yy | yz | zz |
| --- | --- | --- | --- | --- | --- | --- | --- |
| −0.280 | 1.18×10¹⁶ | 0.0129 | 0.0001 | −0.0001 | 0.0005 | −0.0001 | 0.0002 |
| −0.260 | 2.55×10¹⁶ | 0.0280 | 0.0002 | −0.0002 | 0.0011 | −0.0001 | 0.0004 |
| −0.240 | 5.53×10¹⁶ | 0.0607 | 0.0004 | −0.0004 | 0.0024 | −0.0003 | 0.0010 |
| −0.220 | 1.20×10¹⁷ | 0.1315 | 0.0009 | −0.0009 | 0.0052 | −0.0006 | 0.0021 |
| −0.200 | 2.60×10¹⁷ | 0.2851 | 0.0019 | −0.0020 | 0.0112 | −0.0014 | 0.0046 |
| −0.180 | 5.63×10¹⁷ | 0.6177 | 0.0042 | −0.0044 | 0.0242 | −0.0030 | 0.0099 |
| −0.160 | 1.22×10¹⁸ | 1.3382 | 0.0091 | −0.0096 | 0.0524 | −0.0064 | 0.0214 |
| −0.140 | 2.64×10¹⁸ | 2.8968 | 0.0195 | −0.0207 | 0.1134 | −0.0139 | 0.0463 |
| −0.120 | 5.71×10¹⁸ | 6.2610 | 0.0418 | −0.0447 | 0.2449 | −0.0300 | 0.0999 |
| −0.100 | 1.23×10¹⁹ | 13.4864 | 0.0881 | −0.0962 | 0.5267 | −0.0643 | 0.2142 |
| −0.080 | 2.64×10¹⁹ | 28.8428 | 0.1802 | −0.2054 | 1.1232 | −0.1361 | 0.4537 |
| −0.060 | 5.57×10¹⁹ | 60.7692 | 0.3432 | −0.4309 | 2.3519 | −0.2802 | 0.9369 |

Between those rows, the 1.0×10¹⁷ holes per cm³ of a net doping of 10¹⁷ have this σ/τ, in the same unit:

```
    0.109726     0.000745    -0.000784
    0.000745     0.004297    -0.000528
   -0.000784    -0.000528     0.001757
```

Dividing by ne²/mₑ = 0.2818, also in that unit, gives 1/m in 1/mₑ:

```
    0.38938     0.00264    -0.00278
    0.00264     0.01525    -0.00187
   -0.00278    -0.00187     0.00623
```

Its principal masses are 2.6 along [1 0 0], over 30 along (−0.01, 0.98, −0.19) and over 30 along (0.01, 0.19, 0.98). The conductivity mass of grains side by side is their harmonic mean, 7.30 mₑ. The Fermi level lies 0.225 eV from the edge, inside the gap, where one parabolic band of free electrons would hold 4.22×10¹⁵ per cm³. The density-of-states mass is therefore (1.00×10¹⁷/4.22×10¹⁵)^(2/3) = 8.25 mₑ.

With four different tenths of the k-points left out of the fit, though never the two at the edges, the conductivity mass is 7.300, 7.303, 7.287 and 7.314. Its largest change, 0.015 mₑ, is taken as the error from the sampling.

For electrons at 300 K, BoltzTraP2 returned these densities and conductivities, with σ/τ in 10¹⁶ S/(m s):

| Fermi level into the band (eV) | Electrons per cm³ | xx | xy | xz | yy | yz | zz |
| --- | --- | --- | --- | --- | --- | --- | --- |
| −0.230 | 1.16×10¹⁶ | 0.0127 | 0.0041 | 0.0005 | 0.0192 | 0.0032 | 0.0069 |
| −0.210 | 2.51×10¹⁶ | 0.0276 | 0.0089 | 0.0010 | 0.0415 | 0.0068 | 0.0150 |
| −0.190 | 5.44×10¹⁶ | 0.0597 | 0.0193 | 0.0022 | 0.0900 | 0.0148 | 0.0326 |
| −0.170 | 1.18×10¹⁷ | 0.1295 | 0.0419 | 0.0047 | 0.1950 | 0.0321 | 0.0706 |
| −0.150 | 2.56×10¹⁷ | 0.2805 | 0.0908 | 0.0102 | 0.4224 | 0.0696 | 0.1528 |
| −0.130 | 5.54×10¹⁷ | 0.6072 | 0.1965 | 0.0222 | 0.9144 | 0.1507 | 0.3307 |
| −0.110 | 1.20×10¹⁸ | 1.3126 | 0.4250 | 0.0479 | 1.9768 | 0.3254 | 0.7143 |
| −0.090 | 2.58×10¹⁸ | 2.8281 | 0.9166 | 0.1029 | 4.2599 | 0.7001 | 1.5361 |
| −0.070 | 5.54×10¹⁸ | 6.0522 | 1.9652 | 0.2192 | 9.1199 | 1.4933 | 3.2741 |
| −0.050 | 1.17×10¹⁹ | 12.7729 | 4.1642 | 0.4581 | 19.2626 | 3.1300 | 6.8517 |
| −0.030 | 2.43×10¹⁹ | 26.2402 | 8.6237 | 0.9226 | 39.6371 | 6.3409 | 13.8359 |
| −0.010 | 4.85×10¹⁹ | 51.4194 | 17.1584 | 1.7409 | 77.9236 | 12.0969 | 26.2306 |
| +0.010 | 9.12×10¹⁹ | 93.8249 | 32.1455 | 2.9745 | 143.0460 | 21.0625 | 45.1497 |

Between those rows, the 1.0×10¹⁷ electrons per cm³ of a net doping of 10¹⁷ have this σ/τ, in the same unit:

```
    0.1097     0.0355     0.0040
    0.0355     0.1652     0.0272
    0.0040     0.0272     0.0598
```

Dividing by ne²/mₑ = 0.2818, also in that unit, gives 1/m in 1/mₑ:

```
    0.389     0.126     0.014
    0.126     0.586     0.097
    0.014     0.097     0.212
```

Its principal masses are 1.5 along (0.41, 0.89, 0.20), 3.0 along (0.91, −0.38, −0.19) and 5.3 along [0 −1 1]. The conductivity mass of grains side by side is their harmonic mean, 2.53 mₑ. The Fermi level lies 0.174 eV from the edge, inside the gap, where one parabolic band of free electrons would hold 2.96×10¹⁶ per cm³. The density-of-states mass is therefore (1.00×10¹⁷/2.96×10¹⁶)^(2/3) = 2.25 mₑ.

With four different tenths of the k-points left out of the fit, though never the two at the edges, the conductivity mass is 2.526, 2.524, 2.533 and 2.524. Its largest change, 0.0075 mₑ, is taken as the error from the sampling. BoltzTraP2's four fits and sums, for both carriers, took 25 s on 4 CPUs (AMD EPYC).

Hotter carriers reach further from the edge, where a band is no longer a parabola and other valleys begin:

| Carriers | T (K) | Lightest | Middle | Heaviest | Conductivity mass | Density-of-states mass |
| --- | --- | --- | --- | --- | --- | --- |
| holes | 300 | 2.57 | over 30 | over 30 | 7.30 | 8.25 |
| holes | 600 | 3.39 | over 30 | over 30 | 9.68 | 6.07 |
| holes | 900 | 4.58 | over 30 | over 30 | 12.9 | 5.04 |
| electrons | 300 | 1.50 | 3.00 | 5.34 | 2.53 | 2.25 |
| electrons | 600 | 2.22 | 5.10 | 11.5 | 4.09 | 2.55 |
| electrons | 900 | 3.26 | 7.63 | 20.0 | 6.15 | 2.68 |

#### The undoped crystal

A band holds carriers as N = 2(m kT/2πħ²)^(3/2) levels at its edge would, with m the density-of-states mass above. Heat then excites nᵢ = √(N_c N_v) exp(−E_g/2kT) of each kind. The gap is 1.917 + 2.212 = 4.129 eV, with the correction from the dielectric-dependent hybrid of r²SCAN, and is kept at its value for atoms at rest. Hybrids differ in how much exact exchange they mix in, and so in the gap. In the calculation of this polymorph's optics, HSE06 widens it by 3.103 − 1.904 = 1.199 eV. That would multiply nᵢ at 300 K by exp((2.212 − 1.199) eV/2kT), which is about 3.2×10⁸, and shows how uncertain nᵢ is.

| T (K) | N_c (per cm³) | N_v (per cm³) | E_g/2kT | nᵢ (per cm³) | Fermi level above the valence top (eV) |
| --- | --- | --- | --- | --- | --- |
| 300 | 8.47×10¹⁹ | 5.95×10²⁰ | 79.87 | 4.63×10⁻¹⁵ | 2.090 |
| 600 | 2.89×10²⁰ | 1.06×10²¹ | 39.93 | 2510 | 2.098 |
| 900 | 5.72×10²⁰ | 1.48×10²¹ | 26.62 | 2.52×10⁹ | 2.102 |

#### The Hall effect

With one kind of carrier alone, a Hall measurement gives n/r in place of the carriers' density n. With one time between collisions, the factor r is 1 for a single parabolic band, and departs from it where bands are warped or where light and heavy carriers conduct together. The sums were taken on a mesh of 75×75×45. For each carrier, S is the sum of v²(−∂f/∂E) along an axis, in 1/mₑ, and A is that of the slopes times the band's curvature in the plane of two axes, in 1/mₑ². For a field along axis 3, r₃ = A₁₂/(S₁S₂), and likewise for the others. None is given where the carriers would have to move along an axis with a mass over 3, since they would hop. A time that changes with energy would raise r. The fit and these sums took 10 s on 16 CPUs (AMD EPYC).

For electrons, axes 1, 2 and 3 lie along (−0.41, −0.89, −0.20), (−0.91, 0.38, 0.19) and [0 −1 1].

| T (K) | Per cm³ | S₁ | S₂ | S₃ | A₂₃ | A₁₃ | A₁₂ | r₃ |
| --- | --- | --- | --- | --- | --- | --- | --- | --- |
| 300 | 10¹⁷ | 0.6671 | 0.3339 | 0.1872 | 0.07309 | 0.1286 | 0.2356 | 1.06 |
| 300 | 10¹⁹ | 0.6631 | 0.3309 | 0.1838 | 0.07140 | 0.1254 | 0.2323 | 1.06 |
| 300 | 10²⁰ | 0.6284 | 0.3054 | 0.1557 | 0.05781 | 0.09942 | 0.2050 | 1.07 |
| 600 | 10¹⁷ | 0.4479 | 0.1958 | 0.08982 | 0.03010 | 0.04763 | 0.1155 | 1.32 |
| 600 | 10¹⁹ | 0.4457 | 0.1944 | 0.08885 | 0.02968 | 0.04682 | 0.1143 | 1.32 |
| 600 | 10²⁰ | 0.4262 | 0.1823 | 0.08064 | 0.02609 | 0.04008 | 0.1039 | 1.34 |
| 900 | 10¹⁷ | 0.3041 | 0.1307 | 0.05304 | 0.01563 | 0.02251 | 0.06382 | 1.61 |
| 900 | 10¹⁹ | 0.3028 | 0.1301 | 0.05266 | 0.01548 | 0.02224 | 0.06330 | 1.61 |
| 900 | 10²⁰ | 0.2914 | 0.1244 | 0.04936 | 0.01414 | 0.01985 | 0.05874 | 1.62 |

### Ordering S6

#### The bands

The cell, in Å, is the one relaxed in r²SCAN+rVV10, with 44 atoms. Tensors below are in its Cartesian frame, directions in square brackets are the nearest short multiples of its vectors, within 8°, and k-points are fractions of its reciprocal vectors.

```
    7.3056    -0.0074    -0.0146
    2.2333     7.5184    -0.1102
    0.2020     3.7257    11.1053
```

The density was found in r²SCAN without spin–orbit coupling, in VASP, with plane waves to 500 eV on a 4×4×3 mesh. rVV10, which serves the forces, is left out.

VASP printed these iterations, with the energy, its change and the residuals:

```
       N       E                     dE             d eps       ncg     rms          rms(c)
DAV:   1    -0.482689186392E+03   -0.48269E+03   -0.84414E+00 13776   0.236E+01    0.171E+01
DAV:   2    -0.482672332583E+03    0.16854E-01   -0.58754E+00 11888   0.272E+01    0.121E+01
DAV:   3    -0.482418101908E+03    0.25423E+00   -0.27193E+00 11648   0.201E+01    0.771E+00
DAV:   4    -0.482403273118E+03    0.14829E-01   -0.72036E-01 14864   0.660E+00    0.210E+00
DAV:   5    -0.482387520115E+03    0.15753E-01   -0.21069E-01 13808   0.380E+00    0.114E+00
DAV:   6    -0.482388874206E+03   -0.13541E-02   -0.83042E-02 15008   0.222E+00    0.876E-01
DAV:   7    -0.482390095182E+03   -0.12210E-02   -0.30937E-02 16096   0.107E+00    0.537E-01
DAV:   8    -0.482390563495E+03   -0.46831E-03   -0.81972E-03 14000   0.474E-01    0.353E-01
DAV:   9    -0.482390307756E+03    0.25574E-03   -0.28540E-03 11256   0.518E-01    0.853E-02
DAV:  10    -0.482390292288E+03    0.15468E-04   -0.72850E-04 10376   0.223E-01    0.552E-02
DAV:  11    -0.482390291883E+03    0.40439E-06   -0.23634E-04  8784   0.877E-02    0.490E-02
DAV:  12    -0.482390276287E+03    0.15597E-04   -0.99135E-05  6872   0.717E-02    0.219E-02
DAV:  13    -0.482390271439E+03    0.48473E-05   -0.47222E-05  6656   0.450E-02
   1 F= -.48239027E+03 E0= -.48239027E+03  d E =-.604108E-11
```

Transport needs the bands' slopes within a few kT of each edge, which a uniform mesh smooths over where a valley is narrow. So the levels were found on a 6×6×4 mesh, and its spacing was then halved, up to three times, wherever a band bends sharply near an edge. That gave 83 distinct k-points, 76 of them on the uniform mesh. 13 valence and 7 conduction bands come within 1.2 eV of the edges, and BoltzTraP2 fitted each by a Fourier series that reaches 82 Å in real space. The density, the levels and the fit took 5264 s on 16 CPUs (Intel Xeon @ 2.80GHz).

These are the levels in eV that VASP returned at those k-points, beginning with the nearest to either edge. V1 is the highest valence level and C1 the lowest conduction level.

| k | V3 | V2 | V1 | C1 | C2 | C3 |
| --- | --- | --- | --- | --- | --- | --- |
| (0, 0, 0.5) | 3.7753 | 3.9224 | 4.2681 | 6.1899 | 6.6830 | 6.7418 |
| (0, 0.5, 0.5) | 3.8264 | 3.9970 | 4.2796 | 6.4158 | 6.6637 | 6.7510 |
| (0, 0.333, 0.5) | 3.8125 | 3.9771 | 4.2765 | 6.3688 | 6.6426 | 6.7537 |
| (0, 0.5, 0.25) | 3.8357 | 3.9932 | 4.2756 | 6.3951 | 6.6647 | 6.7519 |
| (0, 0.333, 0.25) | 3.8235 | 3.9684 | 4.2723 | 6.3749 | 6.6634 | 6.7566 |
| (0, 0.333, −0.25) | 3.8138 | 3.9829 | 4.2722 | 6.3342 | 6.6606 | 6.7552 |
| (0, 0, 0.375) | 3.7758 | 3.9239 | 4.2664 | 6.1977 | 6.6725 | 6.7449 |
| (0, 0.5, 0) | 3.8454 | 3.9892 | 4.2715 | 6.3770 | 6.6635 | 6.7478 |
| (0, 0.167, 0.5) | 3.7860 | 3.9396 | 4.2707 | 6.2514 | 6.6680 | 6.7306 |
| (0.083, 0, 0.5) | 3.7724 | 3.9261 | 4.2581 | 6.2000 | 6.6652 | 6.7565 |
| (0, 0.083, 0.5) | 3.7779 | 3.9269 | 4.2688 | 6.2064 | 6.6834 | 6.7296 |
| (0, 0.333, 0) | 3.8245 | 3.9748 | 4.2679 | 6.3398 | 6.6835 | 6.7546 |
| (0, 0.083, −0.375) | 3.7770 | 3.9306 | 4.2673 | 6.2029 | 6.6847 | 6.7492 |
| (0, 0.167, −0.25) | 3.7844 | 3.9491 | 4.2658 | 6.2388 | 6.6883 | 6.7578 |
| (0, 0.167, 0.25) | 3.7917 | 3.9368 | 4.2651 | 6.2937 | 6.6251 | 6.7486 |
| (0.083, 0, 0.375) | 3.7730 | 3.9295 | 4.2565 | 6.2053 | 6.6624 | 6.7580 |
| (0, 0, 0.25) | 3.7771 | 3.9276 | 4.2621 | 6.2180 | 6.6435 | 6.7537 |
| (0.083, 0.083, 0.5) | 3.7817 | 3.9242 | 4.2618 | 6.2113 | 6.6684 | 6.7437 |
| (0.083, 0.083, −0.375) | 3.7806 | 3.9263 | 4.2602 | 6.2101 | 6.6646 | 6.7670 |
| (0, 0.167, 0) | 3.7897 | 3.9467 | 4.2601 | 6.2764 | 6.6671 | 6.7646 |
| (0, 0, 0) | 3.7786 | 3.9327 | 4.2559 | 6.2520 | 6.5949 | 6.7666 |
| (0.167, 0.333, 0.5) | 3.8312 | 3.9631 | 4.2542 | 6.3802 | 6.6464 | 6.6920 |
| (0.167, 0.333, 0.25) | 3.8422 | 3.9545 | 4.2506 | 6.3926 | 6.6572 | 6.7106 |
| (0.167, 0.5, 0.5) | 3.8338 | 3.9988 | 4.2496 | 6.4299 | 6.6378 | 6.6925 |
| (0.167, 0.333, −0.25) | 3.8288 | 3.9709 | 4.2484 | 6.3469 | 6.6434 | 6.7093 |
| (0.167, 0.5, 0.25) | 3.8460 | 3.9899 | 4.2469 | 6.4143 | 6.6367 | 6.6936 |
| (0.167, 0.333, 0) | 3.8389 | 3.9633 | 4.2446 | 6.3577 | 6.6603 | 6.7119 |
| (0.167, 0.167, 0.5) | 3.8000 | 3.9306 | 4.2441 | 6.2698 | 6.6349 | 6.7411 |
| (0.167, 0.5, −0.25) | 3.8391 | 3.9992 | 4.2441 | 6.4081 | 6.6298 | 6.7004 |
| (0.167, 0, 0.5) | 3.7646 | 3.9372 | 4.2303 | 6.2280 | 6.6274 | 6.7491 |
| (0.167, 0.5, 0) | 3.8516 | 3.9903 | 4.2412 | 6.3948 | 6.6312 | 6.6932 |
| (0.167, 0.167, 0.25) | 3.8023 | 3.9338 | 4.2391 | 6.3100 | 6.6086 | 6.7463 |
| (0.167, 0.167, −0.25) | 3.7969 | 3.9370 | 4.2386 | 6.2654 | 6.6337 | 6.7527 |
| (0.167, −0.333, 0.5) | 3.8066 | 3.9958 | 4.2354 | 6.3907 | 6.6107 | 6.6928 |
| (0.167, 0.167, 0) | 3.7990 | 3.9401 | 4.2335 | 6.3032 | 6.6164 | 6.7446 |
| (0.167, −0.333, 0.25) | 3.8129 | 3.9954 | 4.2326 | 6.3658 | 6.6211 | 6.6896 |
| (0.167, −0.333, −0.25) | 3.8141 | 3.9896 | 4.2316 | 6.3865 | 6.6303 | 6.6954 |
| (0.167, −0.333, 0) | 3.8208 | 3.9892 | 4.2286 | 6.3625 | 6.6401 | 6.6929 |
| (0.167, −0.167, 0.5) | 3.7681 | 3.9657 | 4.2262 | 6.2945 | 6.6032 | 6.7151 |
| (0.167, 0, 0.25) | 3.7658 | 3.9456 | 4.2251 | 6.2443 | 6.6163 | 6.7531 |
| (0.167, 0, −0.25) | 3.7656 | 3.9360 | 4.2250 | 6.2568 | 6.5911 | 6.7454 |
| (0.167, −0.167, 0.25) | 3.7705 | 3.9724 | 4.2224 | 6.2773 | 6.6308 | 6.7155 |
| (0.167, −0.167, −0.25) | 3.7718 | 3.9600 | 4.2221 | 6.3204 | 6.5883 | 6.7183 |
| (0.167, 0, 0) | 3.7666 | 3.9445 | 4.2197 | 6.2768 | 6.5738 | 6.7491 |
| (0.167, −0.167, 0) | 3.7744 | 3.9667 | 4.2183 | 6.3001 | 6.6218 | 6.7179 |
| (0.333, 0.333, 0.5) | 3.8497 | 3.9620 | 4.1878 | 6.4176 | 6.5350 | 6.7068 |
| (0.333, 0.5, 0.5) | 3.8547 | 3.9980 | 4.1849 | 6.4571 | 6.5224 | 6.7014 |
| (0.333, 0.333, 0.25) | 3.8539 | 3.9602 | 4.1838 | 6.4283 | 6.5340 | 6.7095 |
| (0.333, 0.5, 0.25) | 3.8664 | 3.9878 | 4.1821 | 6.4486 | 6.5252 | 6.6907 |
| (0.333, 0.333, −0.25) | 3.8496 | 3.9653 | 4.1814 | 6.3980 | 6.5405 | 6.6860 |
| (0.333, 0.5, −0.25) | 3.8573 | 4.0008 | 4.1775 | 6.4415 | 6.5220 | 6.6929 |
| (0.333, 0.333, 0) | 3.8536 | 3.9638 | 4.1774 | 6.4071 | 6.5423 | 6.6861 |
| (0.333, 0.5, 0) | 3.8690 | 3.9908 | 4.1746 | 6.4337 | 6.5267 | 6.6788 |
| (0.333, 0.167, 0.5) | 3.7921 | 3.9584 | 4.1678 | 6.3384 | 6.5467 | 6.6835 |
| (0.333, 0.167, −0.25) | 3.7946 | 3.9554 | 4.1638 | 6.3403 | 6.5408 | 6.6709 |
| (0.333, 0.167, 0.25) | 3.7895 | 3.9650 | 4.1635 | 6.3581 | 6.5367 | 6.6892 |
| (0.333, −0.333, 0.5) | 3.8153 | 4.0156 | 4.1616 | 6.4203 | 6.5471 | 6.6530 |
| (0.333, −0.333, 0.25) | 3.8250 | 4.0078 | 4.1603 | 6.4108 | 6.5447 | 6.6443 |
| (0.333, 0.167, 0) | 3.7918 | 3.9620 | 4.1595 | 6.3607 | 6.5290 | 6.6771 |
| (0.333, 0, 0.5) | 3.7462 | 3.9771 | 4.1475 | 6.3101 | 6.5496 | 6.6507 |
| (0.333, 0, 0.25) | 3.7454 | 3.9825 | 4.1442 | 6.3105 | 6.5562 | 6.6555 |
| (0.333, −0.333, −0.25) | 3.8185 | 4.0138 | 4.1575 | 6.4116 | 6.5537 | 6.6645 |
| (0.333, −0.333, 0) | 3.8286 | 4.0056 | 4.1562 | 6.4023 | 6.5513 | 6.6556 |
| (0.5, 0.5, 0.5) | 3.8715 | 3.9925 | 4.1492 | 6.4647 | 6.4783 | 6.7028 |
| (0.333, 0, −0.25) | 3.7463 | 3.9706 | 4.1465 | 6.3249 | 6.5337 | 6.6532 |
| (0.333, −0.167, −0.25) | 3.7610 | 3.9954 | 4.1447 | 6.3587 | 6.5608 | 6.6321 |
| (0.333, −0.167, 0.5) | 3.7617 | 4.0014 | 4.1446 | 6.3564 | 6.5534 | 6.6248 |
| (0.333, 0, 0) | 3.7453 | 3.9757 | 4.1435 | 6.3257 | 6.5391 | 6.6581 |
| (0.333, −0.167, 0) | 3.7676 | 3.9935 | 4.1433 | 6.3454 | 6.5747 | 6.6327 |
| (0.333, −0.167, 0.25) | 3.7677 | 4.0000 | 4.1430 | 6.3426 | 6.5677 | 6.6250 |
| (0.5, 0.5, 0.25) | 3.8771 | 3.9906 | 4.1429 | 6.4608 | 6.4771 | 6.6890 |
| (0.5, 0.5, 0) | 3.8829 | 3.9887 | 4.1365 | 6.4539 | 6.4804 | 6.6734 |
| (0.5, 0.333, 0.5) | 3.8373 | 4.0004 | 4.1340 | 6.4363 | 6.5010 | 6.6651 |
| (0.5, 0.333, −0.25) | 3.8456 | 3.9929 | 4.1308 | 6.4328 | 6.4987 | 6.6471 |
| (0.5, 0.333, 0.25) | 3.8376 | 4.0039 | 4.1279 | 6.4334 | 6.5021 | 6.6734 |
| (0.5, 0.333, 0) | 3.8459 | 3.9963 | 4.1248 | 6.4302 | 6.4989 | 6.6557 |
| (0.5, 0, 0) | 3.7351 | 4.0017 | 4.0976 | 6.3459 | 6.5552 | 6.5886 |
| (0.5, 0, 0.25) | 3.7368 | 4.0086 | 4.0939 | 6.3493 | 6.5497 | 6.5827 |
| (0.5, 0, 0.5) | 3.7382 | 4.0152 | 4.0901 | 6.3539 | 6.5417 | 6.5782 |
| (0.5, 0.167, −0.25) | 3.7792 | 4.0012 | 4.1059 | 6.3787 | 6.5331 | 6.5933 |
| (0.5, 0.167, 0) | 3.7760 | 4.0018 | 4.1049 | 6.3750 | 6.5374 | 6.6080 |
| (0.5, 0.167, 0.5) | 3.7722 | 4.0113 | 4.1043 | 6.3819 | 6.5346 | 6.5961 |
| (0.5, 0.167, 0.25) | 3.7688 | 4.0125 | 4.1028 | 6.3776 | 6.5400 | 6.6107 |

BoltzTraP2 returned 4.2796 eV for the valence band's top and 6.1900 eV for the conduction band's bottom. Their difference is a gap of 1.910 eV, against 1.901 eV in the run that relaxed the cell, which had rVV10 and other settings. A semilocal gap is too narrow, and a hybrid functional widens it by mixing in exact exchange. In separate runs in our DFT code, the dielectric-dependent hybrid of r²SCAN made this state's gap 2.213 eV wider than r²SCAN did, so for transport the two sides were moved that much further apart. That matters only for carriers that heat excites across it, and leaves the masses as they are.

A series can swing between its points, so 40 further k-points beside the edges were calculated and kept out of the fit:

| k | V1 calculated | V1 fitted | C1 calculated | C1 fitted |
| --- | --- | --- | --- | --- |
| (0.005, −0.012, 0.239) | 4.2617 | 4.2617 | 6.2177 | 6.2177 |
| (−0.026, −0.009, 0.278) | 4.2622 | 4.2622 | 6.2130 | 6.2129 |
| (−0.016, 0.032, 0.179) | 4.2588 | 4.2588 | 6.2410 | 6.2409 |
| (−0.068, 0.059, 0.307) | 4.2560 | 4.2558 | 6.2356 | 6.2361 |
| (0.005, −0.012, 0.489) | 4.2681 | 4.2680 | 6.1903 | 6.1902 |
| (−0.026, −0.009, −0.472) | 4.2671 | 4.2671 | 6.1915 | 6.1915 |
| (−0.016, 0.032, 0.429) | 4.2670 | 4.2670 | 6.1983 | 6.1984 |
| (−0.068, 0.059, −0.443) | 4.2598 | 4.2597 | 6.2049 | 6.2048 |
| (0.005, 0.155, −0.261) | 4.2660 | 4.2660 | 6.2329 | 6.2328 |
| (−0.026, 0.158, −0.222) | 4.2622 | 4.2622 | 6.2396 | 6.2397 |
| (−0.016, 0.199, −0.321) | 4.2678 | 4.2677 | 6.2555 | 6.2555 |
| (−0.068, 0.226, −0.193) | 4.2561 | 4.2561 | 6.2801 | 6.2801 |
| (0.005, 0.322, 0.239) | 4.2719 | 4.2718 | 6.3698 | 6.3697 |
| (−0.026, 0.325, 0.278) | 4.2702 | 4.2702 | 6.3746 | 6.3743 |
| (−0.016, 0.365, 0.179) | 4.2705 | 4.2704 | 6.3746 | 6.3753 |
| (−0.068, 0.392, 0.307) | 4.2669 | 4.2670 | 6.3974 | 6.3978 |
| (0.005, 0.322, 0.489) | 4.2764 | 4.2764 | 6.3631 | 6.3631 |
| (−0.026, 0.325, −0.472) | 4.2736 | 4.2736 | 6.3611 | 6.3617 |
| (−0.016, 0.365, 0.429) | 4.2759 | 4.2759 | 6.3917 | 6.3911 |
| (−0.068, 0.392, −0.443) | 4.2695 | 4.2696 | 6.3950 | 6.3954 |
| (0.005, 0.322, −0.261) | 4.2723 | 4.2723 | 6.3277 | 6.3277 |
| (−0.026, 0.325, −0.222) | 4.2688 | 4.2689 | 6.3299 | 6.3298 |
| (−0.016, 0.365, −0.321) | 4.2739 | 4.2740 | 6.3612 | 6.3615 |
| (−0.068, 0.392, −0.193) | 4.2647 | 4.2648 | 6.3669 | 6.3667 |
| (0.005, 0.488, 0.239) | 4.2754 | 4.2754 | 6.3950 | 6.3950 |
| (−0.026, 0.491, 0.278) | 4.2752 | 4.2752 | 6.3992 | 6.3993 |
| (−0.016, −0.468, 0.179) | 4.2734 | 4.2735 | 6.3823 | 6.3820 |
| (−0.068, −0.441, 0.307) | 4.2723 | 4.2723 | 6.3910 | 6.3910 |
| (0.005, 0.488, 0.489) | 4.2795 | 4.2796 | 6.4157 | 6.4156 |
| (−0.026, 0.491, −0.472) | 4.2786 | 4.2787 | 6.4157 | 6.4157 |
| (−0.016, −0.468, 0.429) | 4.2789 | 4.2789 | 6.4104 | 6.4104 |
| (−0.068, −0.441, −0.443) | 4.2755 | 4.2755 | 6.4147 | 6.4140 |
| (0.171, −0.012, 0.239) | 4.2221 | 4.2221 | 6.2463 | 6.2463 |
| (0.14, −0.009, 0.278) | 4.2358 | 4.2357 | 6.2311 | 6.2309 |
| (0.15, 0.032, 0.179) | 4.2311 | 4.2310 | 6.2571 | 6.2574 |
| (0.099, 0.059, 0.307) | 4.2533 | 4.2532 | 6.2315 | 6.2320 |
| (0.171, −0.012, 0.489) | 4.2275 | 4.2275 | 6.2311 | 6.2311 |
| (0.14, −0.009, −0.472) | 4.2400 | 4.2399 | 6.2199 | 6.2199 |
| (0.15, 0.032, 0.429) | 4.2384 | 4.2384 | 6.2229 | 6.2229 |
| (0.099, 0.059, −0.443) | 4.2567 | 4.2568 | 6.2072 | 6.2071 |

Over all the bands, weighted by how near each level is to its edge, the root mean square miss is 0.3 meV. The series doesn't overshoot the calculated edges.

#### Valleys and band edges

A valley is a minimum of a band's distance from the gap. Minima with a barrier of under 15 meV between them count as one valley, which is placed at a point of symmetry if it holds one, and its depth is that of its lowest point. These lie within 0.3 eV of their edge. Copies are those that symmetry makes, less any that are joined in that way, and more copies or bands hold more carriers at the same energy.

| Carriers | k | Depth (eV) | Copies | Bands |
| --- | --- | --- | --- | --- |
| holes | (0, 0.5, 0.5) | 0.000 | 1 | 1 |
| holes | (0.5, 0, 0.5) | 0.261 | 1 | 1 |
| electrons | (0, 0, 0.5) | 0.000 | 1 | 1 |
| electrons | (0.5, 0.5, 0.5) | 0.287 | 1 | 1 |

The highest valence band is 0.19 eV wide among the calculated points, and the lowest conduction band 0.27 eV.

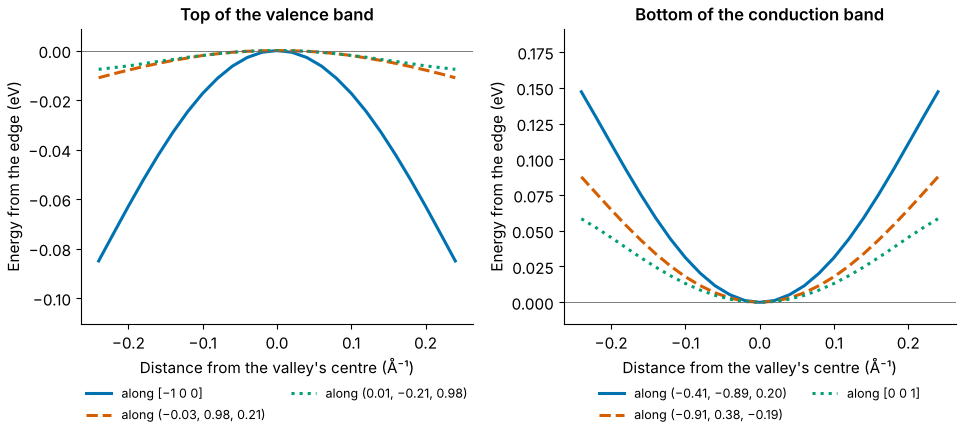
The interpolated bands of state S6 of Sr4Cu8Si5Se3O24 near each edge, in r²SCAN, along the three principal axes of that side's conductivity. Thick lines are the band at the edge, and thin ones any of the next three that come into view. The two panels have their own scales.

The band at the holes' edge, in eV from that edge, through k = (0, 0.5, 0.5):

| Distance (Å⁻¹) | Along [−1 0 0] | Along (−0.03, 0.98, 0.21) | Along (0.01, −0.21, 0.98) |
| --- | --- | --- | --- |
| −0.24 | −0.0850 | −0.0110 | −0.0076 |
| −0.22 | −0.0739 | −0.0094 | −0.0069 |
| −0.20 | −0.0629 | −0.0079 | −0.0062 |
| −0.18 | −0.0523 | −0.0065 | −0.0053 |
| −0.16 | −0.0423 | −0.0052 | −0.0044 |
| −0.14 | −0.0330 | −0.0040 | −0.0036 |
| −0.12 | −0.0246 | −0.0030 | −0.0027 |
| −0.10 | −0.0173 | −0.0020 | −0.0020 |
| −0.08 | −0.0112 | −0.0013 | −0.0013 |
| −0.06 | −0.0063 | −0.0007 | −0.0007 |
| −0.04 | −0.0028 | −0.0003 | −0.0003 |
| −0.02 | −0.0007 | −0.0001 | −0.0001 |
| 0.00 | 0.0000 | 0.0000 | 0.0000 |
| 0.02 | −0.0007 | −0.0001 | −0.0001 |
| 0.04 | −0.0028 | −0.0003 | −0.0003 |
| 0.06 | −0.0063 | −0.0007 | −0.0007 |
| 0.08 | −0.0112 | −0.0013 | −0.0013 |
| 0.10 | −0.0173 | −0.0020 | −0.0020 |
| 0.12 | −0.0246 | −0.0030 | −0.0027 |
| 0.14 | −0.0330 | −0.0040 | −0.0036 |
| 0.16 | −0.0423 | −0.0052 | −0.0044 |
| 0.18 | −0.0523 | −0.0065 | −0.0053 |
| 0.20 | −0.0629 | −0.0079 | −0.0062 |
| 0.22 | −0.0739 | −0.0094 | −0.0069 |
| 0.24 | −0.0850 | −0.0110 | −0.0076 |

Its rise is its mean move away from the gap at ±0.04 Å⁻¹, and a parabola has m/mₑ = 3.81 eV Å² × k² over that rise. These masses are the fitted series' at this one point, and the next section's average over all the warm carriers.

| Along | Rise (meV) | Mass (mₑ) |
| --- | --- | --- |
| [−1 0 0] | 2.80 | 2.2 |
| (−0.03, 0.98, 0.21) | 0.30 | 20 |
| (0.01, −0.21, 0.98) | 0.30 | 20 |

The band at the electrons' edge, in eV from that edge, through k = (0, 0, 0.5):

| Distance (Å⁻¹) | Along (−0.41, −0.89, 0.20) | Along (−0.91, 0.38, −0.19) | Along [0 0 1] |
| --- | --- | --- | --- |
| −0.24 | 0.1472 | 0.0877 | 0.0584 |
| −0.22 | 0.1292 | 0.0762 | 0.0521 |
| −0.20 | 0.1109 | 0.0648 | 0.0453 |
| −0.18 | 0.0927 | 0.0538 | 0.0382 |
| −0.16 | 0.0753 | 0.0435 | 0.0312 |
| −0.14 | 0.0590 | 0.0339 | 0.0246 |
| −0.12 | 0.0442 | 0.0253 | 0.0185 |
| −0.10 | 0.0312 | 0.0178 | 0.0131 |
| −0.08 | 0.0203 | 0.0116 | 0.0085 |
| −0.06 | 0.0115 | 0.0066 | 0.0048 |
| −0.04 | 0.0052 | 0.0029 | 0.0021 |
| −0.02 | 0.0012 | 0.0007 | 0.0005 |
| 0.00 | −0.0001 | −0.0001 | −0.0001 |
| 0.02 | 0.0012 | 0.0007 | 0.0005 |
| 0.04 | 0.0052 | 0.0029 | 0.0021 |
| 0.06 | 0.0115 | 0.0066 | 0.0048 |
| 0.08 | 0.0203 | 0.0116 | 0.0085 |
| 0.10 | 0.0312 | 0.0178 | 0.0131 |
| 0.12 | 0.0442 | 0.0253 | 0.0185 |
| 0.14 | 0.0590 | 0.0339 | 0.0246 |
| 0.16 | 0.0753 | 0.0435 | 0.0312 |
| 0.18 | 0.0927 | 0.0538 | 0.0382 |
| 0.20 | 0.1109 | 0.0648 | 0.0453 |
| 0.22 | 0.1292 | 0.0762 | 0.0521 |
| 0.24 | 0.1472 | 0.0877 | 0.0584 |

Its rises and masses are found in the same way.

| Along | Rise (meV) | Mass (mₑ) |
| --- | --- | --- |
| (−0.41, −0.89, 0.20) | 5.30 | 1.2 |
| (−0.91, 0.38, −0.19) | 3.00 | 2.0 |
| [0 0 1] | 2.20 | 2.8 |

#### Effective masses

The mass that counts for conduction averages over every valley and band that the carriers occupy. With one time τ between collisions, σ = ne²τ/m, so the calculated σ/τ and n give the tensor 1/m without any knowledge of τ.

For holes at 300 K, BoltzTraP2 returned these densities and conductivities, with σ/τ in 10¹⁶ S/(m s):

| Fermi level into the band (eV) | Holes per cm³ | xx | xy | xz | yy | yz | zz |
| --- | --- | --- | --- | --- | --- | --- | --- |
| −0.280 | 1.18×10¹⁶ | 0.0125 | 0.0004 | 0.0000 | 0.0006 | 0.0001 | 0.0002 |
| −0.260 | 2.55×10¹⁶ | 0.0271 | 0.0008 | 0.0000 | 0.0012 | 0.0002 | 0.0005 |
| −0.240 | 5.54×10¹⁶ | 0.0587 | 0.0017 | 0.0000 | 0.0027 | 0.0003 | 0.0011 |
| −0.220 | 1.20×10¹⁷ | 0.1271 | 0.0036 | −0.0001 | 0.0058 | 0.0007 | 0.0024 |
| −0.200 | 2.60×10¹⁷ | 0.2756 | 0.0079 | −0.0001 | 0.0125 | 0.0016 | 0.0052 |
| −0.180 | 5.64×10¹⁷ | 0.5971 | 0.0171 | −0.0003 | 0.0271 | 0.0035 | 0.0112 |
| −0.160 | 1.22×10¹⁸ | 1.2935 | 0.0370 | −0.0006 | 0.0587 | 0.0076 | 0.0242 |
| −0.140 | 2.64×10¹⁸ | 2.8002 | 0.0800 | −0.0014 | 0.1271 | 0.0164 | 0.0523 |
| −0.120 | 5.71×10¹⁸ | 6.0522 | 0.1725 | −0.0030 | 0.2744 | 0.0353 | 0.1128 |
| −0.100 | 1.23×10¹⁹ | 13.0375 | 0.3697 | −0.0065 | 0.5904 | 0.0756 | 0.2418 |
| −0.080 | 2.64×10¹⁹ | 27.8857 | 0.7820 | −0.0146 | 1.2593 | 0.1602 | 0.5124 |
| −0.060 | 5.58×10¹⁹ | 58.7659 | 1.6099 | −0.0337 | 2.6384 | 0.3306 | 1.0586 |

Between those rows, the 1.0×10¹⁷ holes per cm³ of a net doping of 10¹⁷ have this σ/τ, in the same unit:

```
    0.105964     0.003034    -0.000051
    0.003034     0.004810     0.000620
   -0.000051     0.000620     0.001982
```

Dividing by ne²/mₑ = 0.2818, also in that unit, gives 1/m in 1/mₑ:

```
    0.37603     0.01077    -0.00018
    0.01077     0.01707     0.00220
   -0.00018     0.00220     0.00703
```

Its principal masses are 2.7 along [1 0 0], over 30 along (−0.03, 0.98, 0.21) and over 30 along (0.01, −0.21, 0.98). The conductivity mass of grains side by side is their harmonic mean, 7.50 mₑ. The Fermi level lies 0.225 eV from the edge, inside the gap, where one parabolic band of free electrons would hold 4.21×10¹⁵ per cm³. The density-of-states mass is therefore (1.00×10¹⁷/4.21×10¹⁵)^(2/3) = 8.26 mₑ.

With four different tenths of the k-points left out of the fit, though never the two at the edges, the conductivity mass is 7.497, 7.497, 7.483 and 7.502. Its largest change, 0.014 mₑ, is taken as the error from the sampling.

For electrons at 300 K, BoltzTraP2 returned these densities and conductivities, with σ/τ in 10¹⁶ S/(m s):

| Fermi level into the band (eV) | Electrons per cm³ | xx | xy | xz | yy | yz | zz |
| --- | --- | --- | --- | --- | --- | --- | --- |
| −0.230 | 1.16×10¹⁶ | 0.0128 | 0.0039 | −0.0004 | 0.0189 | −0.0031 | 0.0069 |
| −0.210 | 2.51×10¹⁶ | 0.0277 | 0.0084 | −0.0008 | 0.0410 | −0.0067 | 0.0150 |
| −0.190 | 5.45×10¹⁶ | 0.0601 | 0.0183 | −0.0018 | 0.0889 | −0.0144 | 0.0325 |
| −0.170 | 1.18×10¹⁷ | 0.1303 | 0.0396 | −0.0040 | 0.1927 | −0.0312 | 0.0704 |
| −0.150 | 2.56×10¹⁷ | 0.2822 | 0.0859 | −0.0086 | 0.4175 | −0.0677 | 0.1524 |
| −0.130 | 5.54×10¹⁷ | 0.6110 | 0.1859 | −0.0186 | 0.9038 | −0.1464 | 0.3299 |
| −0.110 | 1.20×10¹⁸ | 1.3207 | 0.4021 | −0.0402 | 1.9537 | −0.3163 | 0.7125 |
| −0.090 | 2.58×10¹⁸ | 2.8457 | 0.8671 | −0.0865 | 4.2102 | −0.6804 | 1.5322 |
| −0.070 | 5.54×10¹⁸ | 6.0908 | 1.8591 | −0.1842 | 9.0132 | −1.4508 | 3.2659 |
| −0.050 | 1.17×10¹⁹ | 12.8576 | 3.9389 | −0.3851 | 19.0357 | −3.0389 | 6.8350 |
| −0.030 | 2.43×10¹⁹ | 26.4274 | 8.1558 | −0.7758 | 39.1639 | −6.1484 | 13.8036 |
| −0.010 | 4.85×10¹⁹ | 51.8359 | 16.2207 | −1.4647 | 76.9668 | −11.6998 | 26.1739 |
| +0.010 | 9.13×10¹⁹ | 94.7443 | 30.3612 | −2.5024 | 141.1940 | −20.2743 | 45.0652 |

Between those rows, the 1.0×10¹⁷ electrons per cm³ of a net doping of 10¹⁷ have this σ/τ, in the same unit:

```
    0.1103     0.0336    -0.0034
    0.0336     0.1632    -0.0265
   -0.0034    -0.0265     0.0596
```

Dividing by ne²/mₑ = 0.2818, also in that unit, gives 1/m in 1/mₑ:

```
    0.392     0.119    -0.012
    0.119     0.579    -0.094
   -0.012    -0.094     0.212
```

Its principal masses are 1.5 along (0.41, 0.89, −0.20), 2.9 along (0.91, −0.38, 0.19) and 5.3 along [0 0 1]. The conductivity mass of grains side by side is their harmonic mean, 2.54 mₑ. The Fermi level lies 0.174 eV from the edge, inside the gap, where one parabolic band of free electrons would hold 2.96×10¹⁶ per cm³. The density-of-states mass is therefore (1.00×10¹⁷/2.96×10¹⁶)^(2/3) = 2.25 mₑ.

With four different tenths of the k-points left out of the fit, though never the two at the edges, the conductivity mass is 2.537, 2.536, 2.533 and 2.541. Its largest change, 0.0047 mₑ, is taken as the error from the sampling. BoltzTraP2's four fits and sums, for both carriers, took 19 s on 4 CPUs (AMD EPYC).

Hotter carriers reach further from the edge, where a band is no longer a parabola and other valleys begin:

| Carriers | T (K) | Lightest | Middle | Heaviest | Conductivity mass | Density-of-states mass |
| --- | --- | --- | --- | --- | --- | --- |
| holes | 300 | 2.66 | over 30 | over 30 | 7.50 | 8.26 |
| holes | 600 | 3.56 | over 30 | over 30 | 10.1 | 6.11 |
| holes | 900 | 4.85 | over 30 | over 30 | 13.6 | 5.07 |
| electrons | 300 | 1.53 | 2.94 | 5.34 | 2.54 | 2.25 |
| electrons | 600 | 2.28 | 4.90 | 11.3 | 4.10 | 2.55 |
| electrons | 900 | 3.35 | 7.24 | 19.8 | 6.16 | 2.68 |

#### The undoped crystal

A band holds carriers as N = 2(m kT/2πħ²)^(3/2) levels at its edge would, with m the density-of-states mass above. Heat then excites nᵢ = √(N_c N_v) exp(−E_g/2kT) of each kind. The gap is 1.910 + 2.213 = 4.123 eV, with the correction from the dielectric-dependent hybrid of r²SCAN, and is kept at its value for atoms at rest. Hybrids differ in how much exact exchange they mix in, and so in the gap. In the calculation of this polymorph's optics, HSE06 widens it by 3.103 − 1.904 = 1.199 eV. That would multiply nᵢ at 300 K by exp((2.213 − 1.199) eV/2kT), which is about 3.3×10⁸, and shows how uncertain nᵢ is.

| T (K) | N_c (per cm³) | N_v (per cm³) | E_g/2kT | nᵢ (per cm³) | Fermi level above the valence top (eV) |
| --- | --- | --- | --- | --- | --- |
| 300 | 8.48×10¹⁹ | 5.96×10²⁰ | 79.75 | 5.21×10⁻¹⁵ | 2.087 |
| 600 | 2.89×10²⁰ | 1.07×10²¹ | 39.87 | 2680 | 2.096 |
| 900 | 5.73×10²⁰ | 1.49×10²¹ | 26.58 | 2.63×10⁹ | 2.099 |

#### The Hall effect

With one kind of carrier alone, a Hall measurement gives n/r in place of the carriers' density n. With one time between collisions, the factor r is 1 for a single parabolic band, and departs from it where bands are warped or where light and heavy carriers conduct together. The sums were taken on a mesh of 75×75×45. For each carrier, S is the sum of v²(−∂f/∂E) along an axis, in 1/mₑ, and A is that of the slopes times the band's curvature in the plane of two axes, in 1/mₑ². For a field along axis 3, r₃ = A₁₂/(S₁S₂), and likewise for the others. None is given where the carriers would have to move along an axis with a mass over 3, since they would hop. A time that changes with energy would raise r. The fit and these sums took 11 s on 16 CPUs (Intel Xeon @ 2.80GHz).

For electrons, axes 1, 2 and 3 lie along (−0.41, −0.89, 0.20), (−0.91, 0.38, −0.19) and [0 0 1].

| T (K) | Per cm³ | S₁ | S₂ | S₃ | A₂₃ | A₁₃ | A₁₂ | r₃ |
| --- | --- | --- | --- | --- | --- | --- | --- | --- |
| 300 | 10¹⁷ | 0.6553 | 0.3396 | 0.1874 | 0.07365 | 0.1263 | 0.2350 | 1.06 |
| 300 | 10¹⁹ | 0.6512 | 0.3367 | 0.1840 | 0.07195 | 0.1231 | 0.2318 | 1.06 |
| 300 | 10²⁰ | 0.6162 | 0.3120 | 0.1563 | 0.05837 | 0.09761 | 0.2049 | 1.07 |
| 600 | 10¹⁷ | 0.4368 | 0.2039 | 0.09076 | 0.03057 | 0.04689 | 0.1164 | 1.31 |
| 600 | 10¹⁹ | 0.4346 | 0.2026 | 0.08979 | 0.03014 | 0.04609 | 0.1152 | 1.31 |
| 600 | 10²⁰ | 0.4152 | 0.1906 | 0.08164 | 0.02655 | 0.03949 | 0.1050 | 1.33 |
| 900 | 10¹⁷ | 0.2957 | 0.1379 | 0.05373 | 0.01596 | 0.02218 | 0.06480 | 1.59 |
| 900 | 10¹⁹ | 0.2944 | 0.1373 | 0.05335 | 0.01581 | 0.02191 | 0.06428 | 1.59 |
| 900 | 10²⁰ | 0.2831 | 0.1315 | 0.05005 | 0.01446 | 0.01957 | 0.05975 | 1.61 |

#### Limits

A mass's error bar is its largest change when a tenth of the k-points is left out of the fit. That covers the sampling alone, and not the functional or the model. Along [0 −1 1] the electrons' mass is over 3, so their motion that way would be by hopping, and band transport's values along it aren't to be believed. Spin–orbit coupling is left out of S9 and S6, though heavy elements make up much of a band edge in the run that relaxed the cell, so that side's mass is uncertain. No Boltzmann mobility of S9 is given for holes. The holes' conductivity mass is over 3 electron masses, so they would go only about an atomic spacing between collisions, and band transport doesn't describe them. No Boltzmann mobility of S9 is given for electrons. It would need the static permittivity and the elastic constants of this cell from DFT. Whether the crystal can be doped is a question for its defects.

## Thermoelectric transport

The bands are VASP's, in r²SCAN, with a Hubbard U where the polymorph has one.

### Thermoelectric transport in Sr4Cu8Si5Se3O24 (S6)

State S9 stands for the polymorph. Values are also given for S6, which has no share of its own. The bands, and any rates of scattering, are those of the calculation of the carriers.

### Ordering S9

#### From the bands alone

The Seebeck coefficient S is the mean entropy that a carrier takes with it, over its charge. It depends on how the time between collisions changes with energy, and not on its size, so with few carriers, all of one kind, the bands nearly settle it. Rigid bands are filled to each doping. Two simple models show how much it hangs on the scattering: one time for all carriers, and a rate in proportion to the density of states, as sound waves give. σ/τ is the conductivity for each second of that one time. A mean S is tr(σS)/tr σ, in which each direction counts by its conductivity, so off-diagonal terms can put it outside the three entries shown. The second model's rate can turn the sign of S, which is that model's doing and no prediction. Where heat excites about as many carriers as the doping gives, electrons and holes cancel in S, which then hangs on the gap and on the ratio of their times.

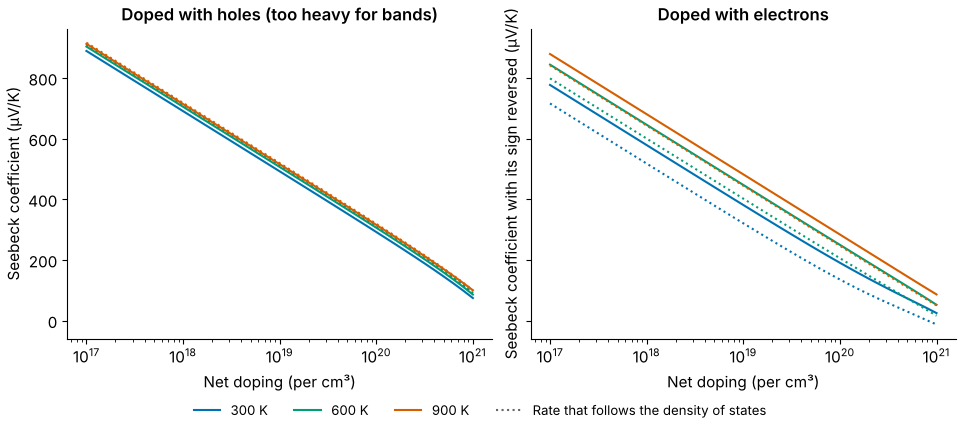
The Seebeck coefficient of state S9 of Sr4Cu8Si5Se3O24 (S6) from its bands alone, for grains side by side. Solid lines give every carrier the same time between collisions, and dotted ones a rate of scattering in proportion to the density of states. Where the carriers are too heavy for bands, the values are only formal.

With holes, which are too heavy for band transport, so that these are formal values, BoltzTraP2's sums give the following, with S in μV/K:

| T (K) | Net doping per cm³ | Fermi level into the band (eV) | S xx | S yy | S zz | Mean S | Mean S in the second model | σ/τ (S/(m s)) |
| --- | --- | --- | --- | --- | --- | --- | --- | --- |
| 300 | 10¹⁷ | −0.225 | +891 | +880 | +828 | +889 | +909 | 3.86×10¹⁴ |
| 300 | 3×10¹⁷ | −0.196 | +796 | +786 | +733 | +795 | +814 | 1.16×10¹⁵ |
| 300 | 10¹⁸ | −0.165 | +693 | +682 | +629 | +691 | +710 | 3.86×10¹⁵ |
| 300 | 3×10¹⁸ | −0.137 | +598 | +587 | +535 | +596 | +616 | 1.16×10¹⁶ |
| 300 | 10¹⁹ | −0.105 | +494 | +484 | +431 | +492 | +512 | 3.85×10¹⁶ |
| 300 | 3×10¹⁹ | −0.077 | +399 | +389 | +335 | +397 | +417 | 1.15×10¹⁷ |
| 300 | 10²⁰ | −0.044 | +294 | +285 | +230 | +292 | +312 | 3.81×10¹⁷ |
| 300 | 3×10²⁰ | −0.011 | +194 | +190 | +129 | +193 | +213 | 1.11×10¹⁸ |
| 300 | 10²¹ | +0.042 | +74 | +90 | +11 | +74 | +89 | 3.27×10¹⁸ |
| 600 | 10¹⁷ | −0.479 | +902 | +937 | +869 | +904 | +913 | 2.91×10¹⁴ |
| 600 | 3×10¹⁷ | −0.422 | +808 | +842 | +774 | +809 | +819 | 8.74×10¹⁴ |
| 600 | 10¹⁸ | −0.360 | +704 | +738 | +670 | +705 | +715 | 2.91×10¹⁵ |
| 600 | 3×10¹⁸ | −0.303 | +609 | +643 | +576 | +611 | +620 | 8.73×10¹⁵ |
| 600 | 10¹⁹ | −0.241 | +505 | +540 | +472 | +507 | +516 | 2.91×10¹⁶ |
| 600 | 3×10¹⁹ | −0.184 | +410 | +445 | +377 | +412 | +421 | 8.69×10¹⁶ |
| 600 | 10²⁰ | −0.119 | +305 | +341 | +272 | +306 | +316 | 2.86×10¹⁷ |
| 600 | 3×10²⁰ | −0.057 | +205 | +247 | +176 | +207 | +216 | 8.26×10¹⁷ |
| 600 | 10²¹ | +0.029 | +82 | +148 | +71 | +86 | +91 | 2.31×10¹⁸ |
| 900 | 10¹⁷ | −0.745 | +908 | +988 | +909 | +913 | +916 | 2.18×10¹⁴ |
| 900 | 3×10¹⁷ | −0.659 | +814 | +894 | +814 | +818 | +822 | 6.54×10¹⁴ |
| 900 | 10¹⁸ | −0.566 | +710 | +790 | +711 | +714 | +718 | 2.18×10¹⁵ |
| 900 | 3×10¹⁸ | −0.481 | +615 | +695 | +616 | +620 | +623 | 6.53×10¹⁵ |
| 900 | 10¹⁹ | −0.387 | +511 | +592 | +512 | +516 | +519 | 2.18×10¹⁶ |
| 900 | 3×10¹⁹ | −0.301 | +416 | +497 | +418 | +421 | +424 | 6.50×10¹⁶ |
| 900 | 10²⁰ | −0.206 | +311 | +394 | +314 | +316 | +319 | 2.13×10¹⁷ |
| 900 | 3×10²⁰ | −0.114 | +212 | +301 | +220 | +217 | +220 | 6.11×10¹⁷ |
| 900 | 10²¹ | +0.003 | +92 | +206 | +126 | +100 | +100 | 1.68×10¹⁸ |

With four different tenths of the k-points left out of the fit, the mean S at 300 K and 10¹⁹ holes per cm³ is +492.3, +492.3, +492.1 and +492.4.

With electrons, BoltzTraP2's sums give the following, with S in μV/K:

| T (K) | Net doping per cm³ | Fermi level into the band (eV) | S xx | S yy | S zz | Mean S | Mean S in the second model | σ/τ (S/(m s)) |
| --- | --- | --- | --- | --- | --- | --- | --- | --- |
| 300 | 10¹⁷ | −0.174 | −779 | −790 | −738 | −777 | −716 | 1.12×10¹⁵ |
| 300 | 3×10¹⁷ | −0.146 | −684 | −696 | −643 | −682 | −621 | 3.35×10¹⁵ |
| 300 | 10¹⁸ | −0.115 | −580 | −592 | −540 | −579 | −518 | 1.12×10¹⁶ |
| 300 | 3×10¹⁸ | −0.086 | −486 | −498 | −445 | −484 | −423 | 3.34×10¹⁶ |
| 300 | 10¹⁹ | −0.054 | −383 | −395 | −342 | −381 | −321 | 1.11×10¹⁷ |
| 300 | 3×10¹⁹ | −0.024 | −290 | −302 | −248 | −288 | −229 | 3.26×10¹⁷ |
| 300 | 10²⁰ | +0.013 | −190 | −204 | −146 | −191 | −135 | 1.02×10¹⁸ |
| 300 | 3×10²⁰ | +0.057 | −103 | −122 | −59 | −108 | −61 | 2.61×10¹⁸ |
| 300 | 10²¹ | +0.129 | −4 | −34 | +7 | −25 | +13 | 5.26×10¹⁸ |
| 600 | 10¹⁷ | −0.412 | −842 | −854 | −806 | −844 | −799 | 6.89×10¹⁴ |
| 600 | 3×10¹⁷ | −0.355 | −748 | −759 | −711 | −749 | −704 | 2.07×10¹⁵ |
| 600 | 10¹⁸ | −0.293 | −644 | −655 | −607 | −646 | −600 | 6.89×10¹⁵ |
| 600 | 3×10¹⁸ | −0.236 | −549 | −560 | −513 | −551 | −506 | 2.06×10¹⁶ |
| 600 | 10¹⁹ | −0.173 | −445 | −457 | −409 | −447 | −402 | 6.85×10¹⁶ |
| 600 | 3×10¹⁹ | −0.115 | −351 | −362 | −315 | −353 | −308 | 2.03×10¹⁷ |
| 600 | 10²⁰ | −0.050 | −248 | −259 | −211 | −250 | −206 | 6.47×10¹⁷ |
| 600 | 3×10²⁰ | +0.017 | −154 | −164 | −118 | −156 | −114 | 1.72×10¹⁸ |
| 600 | 10²¹ | +0.111 | −58 | −53 | −22 | −52 | −16 | 3.79×10¹⁸ |
| 900 | 10¹⁷ | −0.671 | −891 | −880 | −848 | −879 | −842 | 4.58×10¹⁴ |
| 900 | 3×10¹⁷ | −0.586 | −796 | −785 | −754 | −784 | −747 | 1.37×10¹⁵ |
| 900 | 10¹⁸ | −0.492 | −693 | −681 | −650 | −681 | −643 | 4.58×10¹⁵ |
| 900 | 3×10¹⁸ | −0.407 | −598 | −587 | −555 | −586 | −548 | 1.37×10¹⁶ |
| 900 | 10¹⁹ | −0.313 | −494 | −483 | −452 | −482 | −445 | 4.56×10¹⁶ |
| 900 | 3×10¹⁹ | −0.227 | −400 | −388 | −357 | −388 | −350 | 1.36×10¹⁷ |
| 900 | 10²⁰ | −0.131 | −297 | −284 | −254 | −284 | −247 | 4.37×10¹⁷ |
| 900 | 3×10²⁰ | −0.038 | −206 | −187 | −160 | −189 | −152 | 1.19×10¹⁸ |
| 900 | 10²¹ | +0.083 | −120 | −76 | −62 | −86 | −50 | 2.87×10¹⁸ |

With four different tenths of the k-points left out of the fit, the mean S at 300 K and 10¹⁹ electrons per cm³ is −380.4, −381.0, −381.5 and −380.6.

### Ordering S6

#### From the bands alone

The Seebeck coefficient S is the mean entropy that a carrier takes with it, over its charge. It depends on how the time between collisions changes with energy, and not on its size, so with few carriers, all of one kind, the bands nearly settle it. Rigid bands are filled to each doping. Two simple models show how much it hangs on the scattering: one time for all carriers, and a rate in proportion to the density of states, as sound waves give. σ/τ is the conductivity for each second of that one time. A mean S is tr(σS)/tr σ, in which each direction counts by its conductivity, so off-diagonal terms can put it outside the three entries shown. The second model's rate can turn the sign of S, which is that model's doing and no prediction. Where heat excites about as many carriers as the doping gives, electrons and holes cancel in S, which then hangs on the gap and on the ratio of their times.

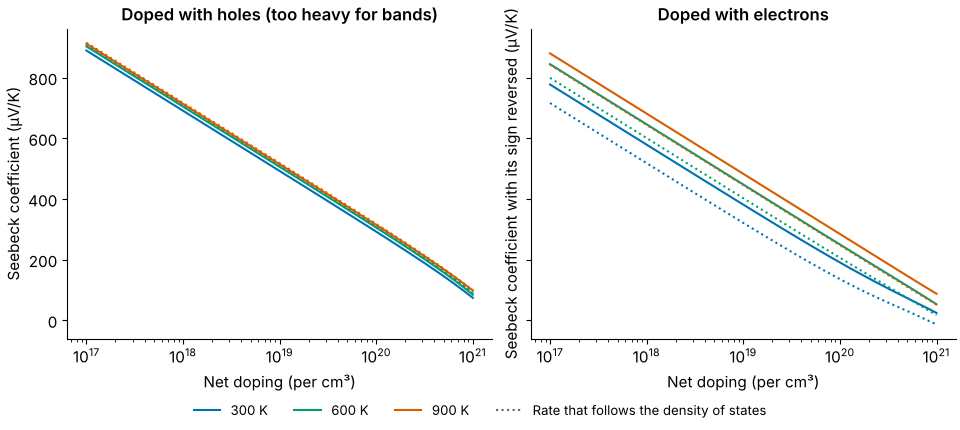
The Seebeck coefficient of state S6 of Sr4Cu8Si5Se3O24 from its bands alone, for grains side by side. Solid lines give every carrier the same time between collisions, and dotted ones a rate of scattering in proportion to the density of states. Where the carriers are too heavy for bands, the values are only formal.

With holes, which are too heavy for band transport, so that these are formal values, BoltzTraP2's sums give the following, with S in μV/K:

| T (K) | Net doping per cm³ | Fermi level into the band (eV) | S xx | S yy | S zz | Mean S | Mean S in the second model | σ/τ (S/(m s)) |
| --- | --- | --- | --- | --- | --- | --- | --- | --- |
| 300 | 10¹⁷ | −0.225 | +892 | +884 | +828 | +889 | +907 | 3.76×10¹⁴ |
| 300 | 3×10¹⁷ | −0.196 | +798 | +789 | +734 | +795 | +813 | 1.13×10¹⁵ |
| 300 | 10¹⁸ | −0.165 | +694 | +685 | +630 | +691 | +709 | 3.76×10¹⁵ |
| 300 | 3×10¹⁸ | −0.137 | +599 | +590 | +535 | +596 | +614 | 1.13×10¹⁶ |
| 300 | 10¹⁹ | −0.105 | +495 | +487 | +431 | +492 | +510 | 3.75×10¹⁶ |
| 300 | 3×10¹⁹ | −0.077 | +400 | +392 | +336 | +397 | +415 | 1.12×10¹⁷ |
| 300 | 10²⁰ | −0.044 | +295 | +288 | +230 | +292 | +310 | 3.71×10¹⁷ |
| 300 | 3×10²⁰ | −0.011 | +196 | +193 | +130 | +193 | +212 | 1.08×10¹⁸ |
| 300 | 10²¹ | +0.042 | +74 | +93 | +12 | +74 | +88 | 3.16×10¹⁸ |
| 600 | 10¹⁷ | −0.480 | +903 | +934 | +866 | +903 | +912 | 2.79×10¹⁴ |
| 600 | 3×10¹⁷ | −0.423 | +808 | +839 | +772 | +808 | +817 | 8.38×10¹⁴ |
| 600 | 10¹⁸ | −0.361 | +704 | +735 | +668 | +705 | +714 | 2.79×10¹⁵ |
| 600 | 3×10¹⁸ | −0.304 | +609 | +641 | +573 | +610 | +619 | 8.38×10¹⁵ |
| 600 | 10¹⁹ | −0.241 | +505 | +537 | +469 | +506 | +515 | 2.79×10¹⁶ |
| 600 | 3×10¹⁹ | −0.184 | +410 | +442 | +374 | +411 | +420 | 8.34×10¹⁶ |
| 600 | 10²⁰ | −0.120 | +305 | +338 | +270 | +306 | +314 | 2.74×10¹⁷ |
| 600 | 3×10²⁰ | −0.057 | +205 | +243 | +172 | +206 | +214 | 7.91×10¹⁷ |
| 600 | 10²¹ | +0.028 | +82 | +140 | +63 | +85 | +90 | 2.20×10¹⁸ |
| 900 | 10¹⁷ | −0.745 | +908 | +979 | +901 | +912 | +915 | 2.08×10¹⁴ |
| 900 | 3×10¹⁷ | −0.660 | +813 | +885 | +806 | +817 | +820 | 6.23×10¹⁴ |
| 900 | 10¹⁸ | −0.567 | +709 | +781 | +703 | +713 | +717 | 2.08×10¹⁵ |
| 900 | 3×10¹⁸ | −0.481 | +615 | +686 | +608 | +618 | +622 | 6.23×10¹⁵ |
| 900 | 10¹⁹ | −0.388 | +511 | +582 | +504 | +515 | +518 | 2.07×10¹⁶ |
| 900 | 3×10¹⁹ | −0.302 | +416 | +488 | +409 | +420 | +423 | 6.19×10¹⁶ |
| 900 | 10²⁰ | −0.206 | +310 | +385 | +306 | +314 | +318 | 2.03×10¹⁷ |
| 900 | 3×10²⁰ | −0.115 | +211 | +291 | +211 | +216 | +219 | 5.82×10¹⁷ |
| 900 | 10²¹ | +0.002 | +91 | +193 | +111 | +98 | +98 | 1.59×10¹⁸ |

With four different tenths of the k-points left out of the fit, the mean S at 300 K and 10¹⁹ holes per cm³ is +492.3, +492.3, +492.3 and +492.4.

With electrons, BoltzTraP2's sums give the following, with S in μV/K:

| T (K) | Net doping per cm³ | Fermi level into the band (eV) | S xx | S yy | S zz | Mean S | Mean S in the second model | σ/τ (S/(m s)) |
| --- | --- | --- | --- | --- | --- | --- | --- | --- |
| 300 | 10¹⁷ | −0.174 | −781 | −790 | −739 | −777 | −716 | 1.11×10¹⁵ |
| 300 | 3×10¹⁷ | −0.146 | −686 | −695 | −644 | −683 | −622 | 3.33×10¹⁵ |
| 300 | 10¹⁸ | −0.115 | −582 | −592 | −540 | −579 | −518 | 1.11×10¹⁶ |
| 300 | 3×10¹⁸ | −0.086 | −488 | −497 | −446 | −485 | −424 | 3.32×10¹⁶ |
| 300 | 10¹⁹ | −0.054 | −385 | −394 | −342 | −381 | −321 | 1.10×10¹⁷ |
| 300 | 3×10¹⁹ | −0.024 | −292 | −301 | −248 | −289 | −230 | 3.24×10¹⁷ |
| 300 | 10²⁰ | +0.013 | −193 | −204 | −147 | −191 | −136 | 1.02×10¹⁸ |
| 300 | 3×10²⁰ | +0.057 | −107 | −121 | −60 | −109 | −62 | 2.60×10¹⁸ |
| 300 | 10²¹ | +0.129 | −9 | −33 | +5 | −24 | +14 | 5.26×10¹⁸ |
| 600 | 10¹⁷ | −0.412 | −845 | −853 | −807 | −844 | −799 | 6.87×10¹⁴ |
| 600 | 3×10¹⁷ | −0.355 | −751 | −758 | −712 | −750 | −705 | 2.06×10¹⁵ |
| 600 | 10¹⁸ | −0.293 | −647 | −655 | −608 | −646 | −601 | 6.87×10¹⁵ |
| 600 | 3×10¹⁸ | −0.236 | −552 | −560 | −513 | −551 | −506 | 2.06×10¹⁶ |
| 600 | 10¹⁹ | −0.173 | −449 | −456 | −410 | −448 | −403 | 6.83×10¹⁶ |
| 600 | 3×10¹⁹ | −0.115 | −354 | −362 | −315 | −353 | −309 | 2.02×10¹⁷ |
| 600 | 10²⁰ | −0.050 | −251 | −258 | −212 | −250 | −206 | 6.46×10¹⁷ |
| 600 | 3×10²⁰ | +0.017 | −158 | −163 | −119 | −157 | −115 | 1.72×10¹⁸ |
| 600 | 10²¹ | +0.111 | −62 | −53 | −21 | −53 | −17 | 3.79×10¹⁸ |
| 900 | 10¹⁷ | −0.671 | −893 | −880 | −848 | −880 | −842 | 4.58×10¹⁴ |
| 900 | 3×10¹⁷ | −0.586 | −799 | −785 | −753 | −785 | −748 | 1.37×10¹⁵ |
| 900 | 10¹⁸ | −0.492 | −695 | −681 | −650 | −681 | −644 | 4.58×10¹⁵ |
| 900 | 3×10¹⁸ | −0.407 | −600 | −587 | −555 | −587 | −549 | 1.37×10¹⁶ |
| 900 | 10¹⁹ | −0.314 | −497 | −483 | −451 | −483 | −446 | 4.56×10¹⁶ |
| 900 | 3×10¹⁹ | −0.227 | −402 | −388 | −357 | −388 | −351 | 1.35×10¹⁷ |
| 900 | 10²⁰ | −0.131 | −299 | −284 | −253 | −285 | −248 | 4.36×10¹⁷ |
| 900 | 3×10²⁰ | −0.038 | −208 | −187 | −159 | −190 | −154 | 1.19×10¹⁸ |
| 900 | 10²¹ | +0.083 | −120 | −76 | −59 | −88 | −52 | 2.88×10¹⁸ |

With four different tenths of the k-points left out of the fit, the mean S at 300 K and 10¹⁹ electrons per cm³ is −381.4, −380.9, −381.3 and −381.0.

#### Limits

The error bar on a Seebeck coefficient from the bands alone is its largest change when a tenth of the k-points is left out of the fit. That covers the sampling alone, and not the functional or the model. Along [0 −1 1] the electrons' mass is over 3, so their motion that way would be by hopping, and band transport's values along it aren't to be believed. Spin–orbit coupling is left out of S9 and S6, though heavy elements make up much of a band edge in the run that relaxed the cell, so that side's mass is uncertain. No power factor of S9 is given for holes. The holes' conductivity mass is over 3 electron masses, so they would go only about an atomic spacing between collisions, and band transport doesn't describe them. No power factor of S9 is given for electrons. It would need the static permittivity and the elastic constants of this cell from DFT. The holes are so heavy that they may hop, and the Seebeck coefficient of a band then doesn't apply. The bands are taken as rigid, and as they are at 0 K. Whether the crystal can be doped so far, or survives these temperatures, isn't decided here.
